# Simulated properties of NaB4SbF16, polymorph S173

The nominal charges in NaB4SbF16 are Na +1, B +3, Sb +3 and F -1. A structure search gave the polymorphs and their orderings their names. “The learned potential” is the interatomic potential of that search. These logs supplement a report on the compound, whose other calculations supply the inputs that aren't derived here.

S173, an ordered state, as relaxed in r²SCAN+rVV10 with no U, in fractional coordinates:
P21; a 7.816, b 6.716, c 11.105, α 90.0, β 109.9, γ 90.0
Na 2a 0.945 0.628 0.241
B 2a 0.336 0.901 0.453
B 2a 0.835 0.704 0.895
B 2a 0.880 0.744 0.537
B 2a 0.422 0.601 0.089
Sb 2a 0.687 0.098 0.236
F 2a 0.774 0.346 0.195
F 2a 0.133 0.459 0.814
F 2a 0.587 0.907 0.867
F 2a 0.258 0.135 0.428
F 2a 0.568 0.704 0.170
F 2a 0.205 0.798 0.363
F 2a 0.106 0.426 0.407
F 2a 0.085 0.346 0.148
F 2a 0.496 0.922 0.434
F 2a 0.273 0.076 0.185
F 2a 0.261 0.697 0.059
F 2a 0.956 0.135 0.411
F 2a 0.534 0.075 0.033
F 2a 0.831 0.749 0.406
F 2a 0.123 0.177 0.981
F 2a 0.346 0.867 0.575
Na has 7 F at 2.27–2.57 Å; B has 3 or 4 F at 1.31–1.52 Å; Sb has 3 F at 1.92–2.16 Å.
By those neighbours, no two Na share an anion; no two B share an anion; no two Sb share an anion. All the bonds between cations and anions together form sheets.

A calculation below may use another cell or other axes, or relax the structure again.

## Thermal expansion and heat capacity of polymorph S173

The phonons here are calculated in the learned interatomic potential that was used for the structure search.

A harmonic crystal doesn't expand. A real one does because its frequencies change with strain, so that straining it can lower the phonons' free energy at the cost of some elastic energy. Two routes are taken. The first expands to first order about the static structure, which gives every direction. The second finds the least of the free energy over several volumes, which also gives the bulk modulus against temperature, but it keeps the static shape of the cell at each volume. Neither includes the change of frequency that the phonons' own amplitudes bring.

### Polymorph S173

The structure (P2_1, 44 atoms) was taken from DFT and relaxed again in the learned potential, since phonons need a structure at rest in the forces that are used. Its volume went from 12.455 to 12.870 Å³ per atom, a change of 3.3%, and the furthest that an atom moved within the cell was 0.105 Å. The conventional cell is then a = 7.936, b = 6.788 and c = 11.224 Å, with α = 90.0°, β = 110.5° and γ = 90.0°.

The force constants come from moving each of the 44 atoms of the primitive cell by ±0.02 Å along three axes, in a supercell of 3432 atoms whose shortest repeat is 36.1 Å. On a mesh of 8×8×6 wave vectors, which avoids Γ, the frequencies reach 44.69 THz and average 13.02 THz. The lowest is 0.08 THz, so none on this mesh is imaginary.



The mesh's modes are spread as follows, per atom of the crystal. Each mode is divided among the elements by their shares of its kinetic energy.

| Frequency (THz) | All | B | F | Na | Sb |
| --- | --- | --- | --- | --- | --- |
| 0.00 to 1.49 | 0.2153 | 0.0142 | 0.1594 | 0.0077 | 0.0340 |
| 1.49 to 2.98 | 0.4434 | 0.0308 | 0.3605 | 0.0120 | 0.0401 |
| 2.98 to 4.47 | 0.3829 | 0.0164 | 0.2985 | 0.0408 | 0.0272 |
| 4.47 to 5.96 | 0.1862 | 0.0042 | 0.1189 | 0.0579 | 0.0052 |
| 5.96 to 7.45 | 0.1755 | 0.0081 | 0.1413 | 0.0146 | 0.0115 |
| 7.45 to 8.94 | 0.1420 | 0.0041 | 0.1299 | 0.0027 | 0.0053 |
| 8.94 to 10.43 | 0.0227 | 0.0001 | 0.0227 | 0.0000 | 0.0000 |
| 10.43 to 11.92 | 0.1136 | 0.0004 | 0.1129 | 0.0001 | 0.0003 |
| 11.92 to 13.41 | 0.0455 | 0.0015 | 0.0439 | 0.0000 | 0.0001 |
| 13.41 to 14.90 | 0.1893 | 0.0191 | 0.1700 | 0.0001 | 0.0001 |
| 14.90 to 16.39 | 0.2232 | 0.0282 | 0.1946 | 0.0002 | 0.0003 |
| 16.39 to 17.88 | 0.0875 | 0.0175 | 0.0697 | 0.0001 | 0.0002 |
| 17.88 to 19.37 | 0.1364 | 0.0377 | 0.0872 | 0.0000 | 0.0114 |
| 19.37 to 20.86 | 0.0170 | 0.0077 | 0.0092 | 0.0000 | 0.0001 |
| 20.86 to 22.35 | 0.0284 | 0.0105 | 0.0176 | 0.0000 | 0.0003 |
| 22.35 to 23.84 | 0.0455 | 0.0054 | 0.0399 | 0.0000 | 0.0000 |
| 23.84 to 25.33 | 0.0443 | 0.0053 | 0.0390 | 0.0000 | 0.0000 |
| 25.33 to 26.82 | 0.0727 | 0.0147 | 0.0579 | 0.0000 | 0.0001 |
| 26.82 to 28.31 | 0.0194 | 0.0066 | 0.0128 | 0.0000 | 0.0000 |
| 28.31 to 29.80 | 0.0269 | 0.0193 | 0.0075 | 0.0000 | 0.0000 |
| 29.80 to 31.29 | 0.0186 | 0.0134 | 0.0051 | 0.0000 | 0.0000 |
| 31.29 to 32.78 | 0.0169 | 0.0129 | 0.0040 | 0.0000 | 0.0000 |
| 32.78 to 34.27 | 0.0320 | 0.0248 | 0.0071 | 0.0000 | 0.0000 |
| 34.27 to 35.76 | 0.0420 | 0.0332 | 0.0088 | 0.0000 | 0.0000 |
| 35.76 to 37.25 | 0.0462 | 0.0357 | 0.0105 | 0.0000 | 0.0000 |
| 37.25 to 38.74 | 0.0829 | 0.0638 | 0.0190 | 0.0000 | 0.0000 |
| 38.74 to 40.23 | 0.0496 | 0.0383 | 0.0112 | 0.0000 | 0.0000 |
| 40.23 to 41.72 | 0.0032 | 0.0025 | 0.0007 | 0.0000 | 0.0000 |
| 41.72 to 43.21 | 0.0149 | 0.0113 | 0.0036 | 0.0000 | 0.0000 |
| 43.21 to 44.70 | 0.0760 | 0.0577 | 0.0183 | 0.0000 | 0.0000 |

#### Heat capacity and entropy

With x = hν/kT, a mode adds k·x²eˣ/(eˣ − 1)² to the heat capacity, k[x/(eˣ − 1) − ln(1 − e⁻ˣ)] to the entropy, and hν/2 + kT ln(1 − e⁻ˣ) to the free energy. These are averaged over the mesh, and given per atom. The mean square frequency is 313.23 THz², which corresponds to a Debye temperature of (h/k)·√(5⟨ν²⟩/3) = 1097 K.

| T (K) | Free energy (meV) | Energy (meV) | Entropy (k) | Cv (k) | Cv (J/(g K)) |
| --- | --- | --- | --- | --- | --- |
| 0 | 80.79 | 80.79 | 0.0000 | 0.0000 | 0.0000 |
| 30 | 80.61 | 81.16 | 0.2149 | 0.3914 | 0.1455 |
| 40 | 80.36 | 81.57 | 0.3511 | 0.5602 | 0.2083 |
| 50 | 80.00 | 82.12 | 0.4923 | 0.7071 | 0.2629 |
| 75 | 78.57 | 83.97 | 0.8359 | 0.9895 | 0.3679 |
| 100 | 76.42 | 86.33 | 1.1501 | 1.1963 | 0.4448 |
| 125 | 73.63 | 89.10 | 1.4358 | 1.3656 | 0.5077 |
| 150 | 70.25 | 92.20 | 1.6980 | 1.5128 | 0.5625 |
| 200 | 61.90 | 99.27 | 2.1685 | 1.7599 | 0.6544 |
| 250 | 51.64 | 107.29 | 2.5831 | 1.9567 | 0.7275 |
| 300 | 39.70 | 116.08 | 2.9544 | 2.1154 | 0.7865 |
| 350 | 26.24 | 125.48 | 3.2905 | 2.2448 | 0.8346 |
| 400 | 11.39 | 135.39 | 3.5975 | 2.3513 | 0.8742 |
| 450 | −4.73 | 145.72 | 3.8797 | 2.4394 | 0.9070 |
| 500 | −22.02 | 156.39 | 4.1406 | 2.5127 | 0.9343 |
| 600 | −59.76 | 178.56 | 4.6093 | 2.6252 | 0.9761 |
| 700 | −101.29 | 201.54 | 5.0203 | 2.7052 | 1.0058 |
| 800 | −146.15 | 225.12 | 5.3855 | 2.7634 | 1.0274 |
| 900 | −194.00 | 249.12 | 5.7136 | 2.8065 | 1.0435 |
| 1000 | −244.54 | 273.46 | 6.0111 | 2.8393 | 1.0557 |

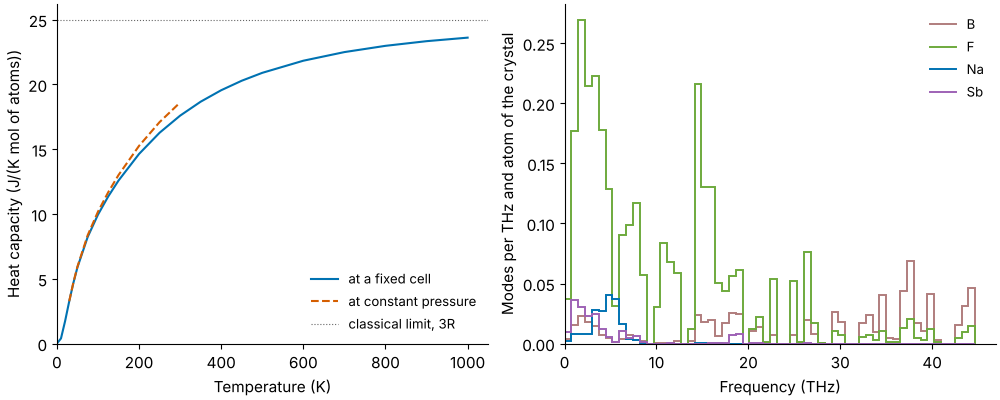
The lattice's heat capacity in S173 (left), and the density of the phonons from which it comes, divided among the elements by their shares of each mode's kinetic energy (right). The curve at constant pressure ends before the strain from warming passes 1.7% in the mean or 3% in one direction.

#### Stiffness

The cell was strained by ±0.6% in each of the six Voigt directions, with shears as engineering strains, and its atoms were relaxed each time. x, y and z are the Cartesian axes in which the conventional cell's unit vectors are a = (1.000, 0.000, −0.026), b = (0.000, −1.000, 0.000), c = (−0.375, 0.000, −0.927). Stresses are in GPa, and positive in tension.

| Strain | xx | yy | zz | yz | xz | xy | Energy (meV/atom) | Largest shift (Å) |
| --- | --- | --- | --- | --- | --- | --- | --- | --- |
| +xx | 0.120 | 0.062 | 0.057 | 0.000 | −0.014 | 0.000 | 0.033 | 0.019 |
| −xx | −0.132 | −0.066 | −0.062 | 0.000 | 0.015 | 0.000 | 0.035 | 0.019 |
| +yy | 0.061 | 0.156 | 0.039 | 0.000 | −0.014 | 0.000 | 0.038 | 0.027 |
| −yy | −0.068 | −0.166 | −0.042 | 0.000 | 0.014 | 0.000 | 0.043 | 0.028 |
| +zz | 0.057 | 0.039 | 0.240 | 0.000 | −0.015 | 0.000 | 0.058 | 0.027 |
| −zz | −0.063 | −0.043 | −0.260 | 0.000 | 0.016 | 0.000 | 0.066 | 0.028 |
| +yz | 0.000 | −0.001 | −0.001 | 0.041 | 0.000 | 0.000 | 0.014 | 0.018 |
| −yz | 0.000 | −0.001 | −0.001 | −0.041 | 0.000 | 0.001 | 0.014 | 0.018 |
| +xz | −0.015 | −0.014 | −0.017 | 0.000 | 0.033 | 0.000 | 0.012 | 0.023 |
| −xz | 0.014 | 0.013 | 0.014 | 0.000 | −0.033 | 0.000 | 0.012 | 0.023 |
| +xy | −0.001 | −0.002 | 0.000 | −0.001 | 0.000 | 0.044 | 0.015 | 0.025 |
| −xy | −0.001 | −0.002 | 0.000 | 0.001 | 0.000 | −0.044 | 0.014 | 0.025 |

Each column of the stiffness is the difference between two such stresses over 0.012. So C₁₁ = (0.120 − (−0.132))/0.012 = 21.0 GPa. Making the matrix symmetric and giving it the relaxed structure's symmetry changes no entry by more than 0.1 GPa.

| C (GPa) | xx | yy | zz | yz | xz | xy |
| --- | --- | --- | --- | --- | --- | --- |
| xx | 21.0 | 10.7 | 10.0 | 0.0 | −2.4 | 0.0 |
| yy | 10.7 | 26.9 | 6.8 | 0.0 | −2.3 | 0.0 |
| zz | 10.0 | 6.8 | 41.7 | 0.0 | −2.6 | 0.0 |
| yz | 0.0 | 0.0 | 0.0 | 6.8 | 0.0 | −0.1 |
| xz | −2.4 | −2.3 | −2.6 | 0.0 | 5.5 | 0.0 |
| xy | 0.0 | 0.0 | 0.0 | −0.1 | 0.0 | 7.4 |

Its least eigenvalue is 5.1 GPa, so it resists every strain. Its inverse is the compliance S, and one over the sum of S's upper left nine entries is the static bulk modulus under even pressure, 14.3 GPa.

#### Grüneisen parameters

The force constants were calculated again in each of the twelve strained cells. A mode with eigenvector e and angular frequency ω then has γᵢ = −⟨e|∂D/∂εᵢ|e⟩/(2ω²) = −∂ln ω/∂εᵢ, where D is the dynamical matrix, and its volume parameter is the mean of γ along x, y and z. The optical modes at Γ are these. Each tensor is given the relaxed structure's symmetry, since a supercell can have less. Modes within 0.005 THz share their mean. No separate long-range electric term is added to the phonons, so the splitting of longitudinal from transverse optical modes is missing at Γ and rough near it.

| Mode | THz | Mostly | γ xx | γ yy | γ zz | γ volume |
| --- | --- | --- | --- | --- | --- | --- |
| 4 | 0.92 | F 78% | 1.76 | 7.45 | 3.58 | 4.26 |
| 5 | 0.95 | F 93% | −1.76 | −5.03 | −4.95 | −3.91 |
| 6 | 1.09 | F 96% | 0.86 | 1.13 | 1.33 | 1.10 |
| 7 | 1.15 | F 62% | 3.71 | 2.35 | 0.95 | 2.34 |
| 8 | 1.28 | F 69% | 1.21 | 2.17 | 1.90 | 1.76 |
| 9 | 1.33 | F 67% | 2.57 | −0.99 | 0.06 | 0.55 |
| 10 | 1.38 | F 89% | 3.75 | 1.95 | 1.55 | 2.42 |
| 11 | 1.61 | F 81% | 4.07 | 1.22 | −0.81 | 1.50 |
| 12 | 1.66 | F 92% | 2.79 | 3.61 | 0.82 | 2.40 |
| 13 | 1.75 | F 68% | 1.93 | 2.32 | 2.47 | 2.24 |
| 14 | 1.77 | F 77% | 3.47 | 2.06 | 0.52 | 2.01 |
| 15 | 1.82 | F 84% | 0.90 | 1.24 | 1.14 | 1.09 |
| 16 | 1.83 | F 89% | 0.90 | 1.24 | 1.14 | 1.09 |
| 17 | 2.01 | F 83% | 2.38 | 1.63 | 1.11 | 1.71 |
| 18 | 2.01 | F 79% | 1.24 | 4.33 | 1.31 | 2.29 |
| 19 | 2.11 | F 88% | 1.63 | 0.56 | 1.40 | 1.20 |
| 20 | 2.14 | F 89% | 1.55 | 3.07 | 1.85 | 2.15 |
| 21 | 2.14 | F 83% | 3.18 | 2.09 | 1.59 | 2.29 |
| 22 | 2.18 | F 84% | 1.59 | 3.76 | 1.36 | 2.24 |
| 23 | 2.48 | F 82% | 0.77 | 2.02 | 0.59 | 1.13 |
| 24 | 2.50 | F 81% | 2.93 | 3.26 | 2.73 | 2.97 |
| 25 | 2.65 | F 87% | 1.83 | 3.73 | 2.30 | 2.62 |
| 26 | 2.69 | F 76% | 1.34 | 2.17 | 0.78 | 1.43 |
| 27 | 2.73 | F 82% | 2.49 | 1.35 | 1.69 | 1.84 |
| 28 | 2.91 | F 79% | 1.38 | 1.73 | 2.19 | 1.77 |
| 29 | 2.91 | F 73% | 1.38 | 1.73 | 2.19 | 1.77 |
| 30 | 3.16 | F 83% | 1.45 | 1.27 | 3.02 | 1.91 |
| 31 | 3.18 | F 72% | 2.40 | 0.37 | 2.42 | 1.73 |
| 32 | 3.22 | F 69% | 2.15 | 0.06 | 2.13 | 1.44 |
| 33 | 3.28 | F 83% | 2.22 | 1.25 | 2.89 | 2.12 |
| 34 | 3.39 | F 82% | 0.56 | 0.98 | 1.47 | 1.00 |
| 35 | 3.47 | F 59% | 0.73 | 0.47 | 1.97 | 1.06 |
| 36 | 3.51 | F 71% | 1.00 | 1.61 | 0.63 | 1.08 |
| 37 | 3.55 | F 68% | 1.55 | 0.90 | 3.27 | 1.91 |
| 38 | 3.58 | F 84% | 1.39 | 1.90 | 0.92 | 1.41 |
| 39 | 3.62 | F 81% | 1.52 | 1.09 | 1.27 | 1.29 |
| 40 | 3.67 | F 67% | 0.77 | 0.70 | 0.77 | 0.75 |
| 41 | 3.78 | F 60% | 1.18 | 0.57 | 1.54 | 1.10 |
| 42 | 3.84 | F 85% | 2.45 | 2.25 | −0.30 | 1.47 |
| 43 | 4.14 | F 91% | 1.16 | 1.11 | 1.56 | 1.28 |
| 44 | 4.26 | F 71% | 1.10 | 1.93 | 1.47 | 1.50 |
| 45 | 4.37 | F 93% | 1.13 | 1.17 | 0.23 | 0.84 |
| 46 | 4.46 | F 91% | 1.24 | 1.77 | 1.22 | 1.41 |
| 47 | 4.57 | F 89% | 1.47 | 1.47 | 1.06 | 1.33 |
| 48 | 4.58 | F 88% | 2.11 | 1.79 | 1.33 | 1.74 |
| 49 | 4.86 | F 86% | 3.66 | 1.96 | 0.98 | 2.20 |
| 50 | 4.96 | Na 62% | 0.82 | 2.98 | 2.66 | 2.15 |
| 51 | 5.02 | F 94% | 3.18 | 1.61 | 0.23 | 1.67 |
| 52 | 5.30 | Na 50% | 1.03 | 2.01 | 2.25 | 1.77 |
| 53 | 5.64 | Na 64% | 0.59 | 2.87 | 1.73 | 1.73 |
| 54 | 5.68 | Na 58% | 0.41 | 2.48 | 1.64 | 1.51 |
| 55 | 5.99 | F 67% | −0.31 | 0.49 | 0.94 | 0.37 |
| 56 | 6.10 | F 85% | −0.29 | −0.13 | 1.09 | 0.22 |
| 57 | 6.38 | F 71% | 0.20 | 1.35 | 0.45 | 0.67 |
| 58 | 6.61 | F 82% | 0.16 | 0.88 | 0.91 | 0.65 |
| 59 | 6.88 | F 92% | 0.22 | 0.49 | 0.60 | 0.44 |
| 60 | 6.98 | F 85% | 0.87 | 2.01 | 0.53 | 1.14 |
| 61 | 7.13 | F 83% | 1.13 | 2.00 | 0.37 | 1.17 |
| 62 | 7.34 | F 78% | 0.32 | 0.71 | 0.45 | 0.49 |
| 63 | 7.87 | F 92% | 0.50 | 0.37 | 0.33 | 0.40 |
| 64 | 7.92 | F 91% | 0.72 | 0.46 | 0.48 | 0.55 |
| 65 | 8.06 | F 96% | 0.24 | 0.72 | 0.28 | 0.41 |
| 66 | 8.09 | F 95% | 0.21 | 0.50 | 0.22 | 0.31 |
| 67 | 8.21 | F 93% | 0.48 | 0.56 | 0.41 | 0.48 |
| 68 | 8.53 | F 94% | 0.51 | 0.82 | 0.37 | 0.57 |
| 69 | 10.29 | F 100% | 0.28 | 0.09 | 0.12 | 0.16 |
| 70 | 10.51 | F 100% | 0.22 | 0.24 | 0.15 | 0.20 |
| 71 | 10.99 | F 100% | 0.08 | 0.22 | 0.06 | 0.12 |
| 72 | 11.15 | F 99% | 0.11 | 0.20 | 0.03 | 0.11 |
| 73 | 11.38 | F 99% | 0.05 | 0.22 | 0.40 | 0.23 |
| 74 | 11.40 | F 99% | 0.08 | 0.26 | 0.47 | 0.27 |
| 75 | 12.10 | F 95% | 0.34 | 0.64 | 0.24 | 0.41 |
| 76 | 12.15 | F 96% | 0.28 | 0.44 | 0.32 | 0.35 |
| 77 | 14.00 | F 82% | 0.10 | 0.28 | 0.12 | 0.17 |
| 78 | 14.17 | F 91% | 0.00 | −0.02 | 0.08 | 0.02 |
| 79 | 14.19 | F 89% | 0.08 | 0.06 | 0.10 | 0.08 |
| 80 | 14.27 | F 89% | 0.15 | 0.12 | 0.13 | 0.13 |
| 81 | 14.44 | F 91% | 0.07 | 0.09 | 0.18 | 0.11 |
| 82 | 14.49 | F 91% | 0.11 | 0.09 | 0.16 | 0.12 |
| 83 | 14.71 | F 89% | 0.07 | 0.16 | 0.05 | 0.10 |
| 84 | 14.76 | F 91% | 0.16 | 0.23 | 0.03 | 0.14 |
| 85 | 14.89 | F 91% | 0.35 | 0.39 | 0.09 | 0.28 |
| 86 | 15.10 | F 90% | 0.29 | 0.43 | 0.02 | 0.25 |
| 87 | 15.26 | F 79% | 0.15 | 0.34 | 0.16 | 0.22 |
| 88 | 15.37 | F 81% | 0.21 | 0.33 | 0.10 | 0.21 |
| 89 | 15.41 | F 90% | 0.16 | 0.10 | 0.12 | 0.13 |
| 90 | 15.51 | F 68% | 0.38 | 0.55 | 0.14 | 0.36 |
| 91 | 15.70 | F 92% | 0.07 | 0.13 | 0.15 | 0.12 |
| 92 | 15.79 | F 91% | 0.12 | 0.18 | 0.20 | 0.16 |
| 93 | 15.89 | F 91% | 0.18 | 0.23 | 0.27 | 0.23 |
| 94 | 16.09 | F 92% | 0.19 | 0.16 | 0.35 | 0.23 |
| 95 | 16.36 | F 89% | 0.03 | 0.21 | 0.17 | 0.14 |
| 96 | 16.52 | F 91% | 0.05 | 0.21 | 0.20 | 0.16 |
| 97 | 17.28 | F 76% | 0.05 | 0.03 | 0.09 | 0.06 |
| 98 | 17.39 | F 78% | 0.06 | 0.09 | 0.09 | 0.08 |
| 99 | 17.92 | F 71% | −0.16 | −0.38 | −0.18 | −0.24 |
| 100 | 17.95 | F 78% | −0.10 | −0.34 | −0.17 | −0.20 |
| 101 | 18.46 | B 60% | −0.34 | −0.35 | −0.03 | −0.24 |
| 102 | 18.51 | B 52% | −0.27 | −0.36 | 0.03 | −0.20 |
| 103 | 19.08 | F 79% | 0.10 | −0.12 | −0.13 | −0.05 |
| 104 | 19.18 | F 80% | 0.09 | −0.16 | −0.13 | −0.07 |
| 105 | 20.67 | F 53% | 0.56 | 0.55 | 0.19 | 0.43 |
| 106 | 21.22 | F 63% | 0.50 | 0.42 | 0.10 | 0.34 |
| 107 | 22.69 | F 87% | 0.01 | −0.13 | 0.24 | 0.04 |
| 108 | 22.73 | F 88% | −0.01 | −0.08 | 0.23 | 0.05 |
| 109 | 25.16 | F 89% | 0.03 | 0.09 | 0.13 | 0.08 |
| 110 | 25.17 | F 88% | 0.05 | 0.12 | 0.13 | 0.10 |
| 111 | 26.28 | F 61% | 0.13 | 0.14 | 0.10 | 0.12 |
| 112 | 26.56 | F 87% | 0.06 | 0.04 | 0.14 | 0.08 |
| 113 | 26.77 | F 97% | 0.07 | 0.05 | 0.17 | 0.10 |
| 114 | 26.99 | F 63% | 0.20 | 0.18 | 0.02 | 0.14 |
| 115 | 29.63 | B 72% | −0.13 | 0.03 | 0.19 | 0.03 |
| 116 | 29.64 | B 72% | −0.05 | 0.02 | 0.15 | 0.04 |
| 117 | 32.38 | B 76% | −0.01 | 0.16 | 0.17 | 0.11 |
| 118 | 33.54 | B 78% | −0.01 | 0.18 | 0.13 | 0.10 |
| 119 | 34.14 | B 79% | −0.23 | −0.29 | 0.08 | −0.15 |
| 120 | 34.67 | B 79% | −0.21 | −0.32 | 0.02 | −0.17 |
| 121 | 36.48 | B 77% | 0.22 | 0.11 | 0.10 | 0.14 |
| 122 | 36.85 | B 77% | 0.15 | 0.09 | 0.08 | 0.10 |
| 123 | 37.23 | B 77% | −0.07 | −0.10 | 0.03 | −0.04 |
| 124 | 37.50 | B 77% | −0.12 | −0.08 | 0.05 | −0.05 |
| 125 | 37.89 | B 77% | −0.04 | −0.08 | 0.09 | −0.01 |
| 126 | 38.77 | B 77% | 0.12 | −0.02 | 0.07 | 0.06 |
| 127 | 39.42 | B 77% | −0.24 | −0.21 | 0.12 | −0.11 |
| 128 | 39.64 | B 77% | −0.11 | −0.13 | 0.07 | −0.06 |
| 129 | 43.14 | B 76% | 0.08 | 0.03 | 0.07 | 0.06 |
| 130 | 43.82 | B 76% | −0.05 | 0.02 | 0.08 | 0.02 |
| 131 | 43.88 | B 76% | −0.09 | −0.03 | 0.16 | 0.02 |
| 132 | 44.25 | B 76% | 0.11 | −0.07 | 0.19 | 0.08 |

Over the whole mesh, with the branches numbered by frequency at each wave vector:

| Branch | Range (THz) | Mean γ | Its standard deviation | Heat capacity at 300 K (k) | Mostly |
| --- | --- | --- | --- | --- | --- |
| 1 | 0.08 to 0.75 | 0.44 | 2.68 | 0.994 | F 72% |
| 2 | 0.18 to 0.87 | 2.08 | 1.34 | 0.999 | F 70% |
| 3 | 0.33 to 1.04 | 1.67 | 1.37 | 0.998 | F 72% |
| 4 | 0.73 to 1.16 | 1.76 | 0.87 | 0.998 | F 72% |
| 5 | 0.93 to 1.22 | 1.62 | 0.90 | 0.997 | F 74% |
| 6 | 1.03 to 1.26 | 1.88 | 0.60 | 0.997 | F 77% |
| 7 | 1.16 to 1.40 | 1.67 | 0.58 | 0.997 | F 75% |
| 8 | 1.23 to 1.44 | 1.79 | 0.51 | 0.996 | F 76% |
| 9 | 1.33 to 1.49 | 2.14 | 0.45 | 0.996 | F 77% |
| 10 | 1.38 to 1.62 | 1.86 | 0.54 | 0.995 | F 76% |
| 11 | 1.49 to 1.65 | 2.18 | 0.45 | 0.995 | F 80% |
| 12 | 1.59 to 1.70 | 2.25 | 0.36 | 0.994 | F 83% |
| 13 | 1.63 to 1.77 | 2.04 | 0.40 | 0.994 | F 83% |
| 14 | 1.68 to 1.82 | 1.89 | 0.40 | 0.993 | F 83% |
| 15 | 1.75 to 1.92 | 1.80 | 0.39 | 0.993 | F 82% |
| 16 | 1.80 to 1.98 | 1.88 | 0.36 | 0.992 | F 83% |
| 17 | 1.90 to 2.11 | 1.81 | 0.37 | 0.992 | F 81% |
| 18 | 1.93 to 2.15 | 1.91 | 0.31 | 0.991 | F 80% |
| 19 | 2.04 to 2.21 | 2.00 | 0.21 | 0.991 | F 81% |
| 20 | 2.09 to 2.29 | 1.91 | 0.21 | 0.990 | F 81% |
| 21 | 2.16 to 2.40 | 1.82 | 0.25 | 0.989 | F 80% |
| 22 | 2.21 to 2.46 | 1.86 | 0.27 | 0.988 | F 80% |
| 23 | 2.29 to 2.55 | 1.83 | 0.25 | 0.987 | F 80% |
| 24 | 2.46 to 2.62 | 1.96 | 0.24 | 0.986 | F 81% |
| 25 | 2.57 to 2.68 | 1.90 | 0.20 | 0.985 | F 82% |
| 26 | 2.62 to 2.75 | 1.85 | 0.20 | 0.985 | F 81% |
| 27 | 2.70 to 2.83 | 1.76 | 0.22 | 0.984 | F 82% |
| 28 | 2.75 to 2.94 | 1.76 | 0.23 | 0.983 | F 82% |
| 29 | 2.86 to 3.02 | 1.86 | 0.17 | 0.982 | F 83% |
| 30 | 2.94 to 3.16 | 1.72 | 0.15 | 0.981 | F 80% |
| 31 | 2.99 to 3.22 | 1.68 | 0.25 | 0.980 | F 76% |
| 32 | 3.12 to 3.27 | 1.54 | 0.19 | 0.978 | F 80% |
| 33 | 3.21 to 3.35 | 1.49 | 0.17 | 0.977 | F 76% |
| 34 | 3.28 to 3.43 | 1.39 | 0.24 | 0.976 | F 79% |
| 35 | 3.40 to 3.52 | 1.21 | 0.14 | 0.975 | F 77% |
| 36 | 3.49 to 3.58 | 1.30 | 0.11 | 0.974 | F 77% |
| 37 | 3.53 to 3.72 | 1.34 | 0.20 | 0.973 | F 79% |
| 38 | 3.60 to 3.74 | 1.40 | 0.17 | 0.972 | F 73% |
| 39 | 3.63 to 3.82 | 1.42 | 0.17 | 0.971 | F 67% |
| 40 | 3.69 to 3.87 | 1.42 | 0.19 | 0.970 | F 65% |
| 41 | 3.76 to 3.93 | 1.42 | 0.18 | 0.969 | F 77% |
| 42 | 3.88 to 4.09 | 1.57 | 0.16 | 0.967 | F 77% |
| 43 | 4.10 to 4.28 | 1.30 | 0.15 | 0.964 | F 89% |
| 44 | 4.15 to 4.38 | 1.35 | 0.14 | 0.962 | F 82% |
| 45 | 4.26 to 4.51 | 1.29 | 0.20 | 0.960 | F 86% |
| 46 | 4.39 to 4.54 | 1.19 | 0.12 | 0.959 | F 89% |
| 47 | 4.41 to 4.61 | 1.28 | 0.18 | 0.957 | F 87% |
| 48 | 4.46 to 4.68 | 1.36 | 0.17 | 0.956 | F 84% |
| 49 | 4.79 to 4.98 | 1.76 | 0.17 | 0.951 | F 81% |
| 50 | 4.85 to 5.01 | 1.81 | 0.19 | 0.949 | F 75% |
| 51 | 4.94 to 5.20 | 2.11 | 0.21 | 0.948 | Na 50% |
| 52 | 5.01 to 5.34 | 1.89 | 0.24 | 0.945 | Na 51% |
| 53 | 5.47 to 5.68 | 1.36 | 0.18 | 0.936 | Na 56% |
| 54 | 5.49 to 5.84 | 1.27 | 0.15 | 0.934 | Na 52% |
| 55 | 5.95 to 6.10 | 0.39 | 0.06 | 0.926 | F 71% |
| 56 | 6.07 to 6.31 | 0.45 | 0.07 | 0.923 | F 73% |
| 57 | 6.36 to 6.55 | 0.78 | 0.08 | 0.916 | F 76% |
| 58 | 6.49 to 6.68 | 0.80 | 0.09 | 0.913 | F 80% |
| 59 | 6.85 to 6.99 | 0.67 | 0.16 | 0.905 | F 92% |
| 60 | 6.88 to 7.14 | 0.62 | 0.17 | 0.902 | F 89% |
| 61 | 7.15 to 7.32 | 0.86 | 0.15 | 0.895 | F 82% |
| 62 | 7.30 to 7.74 | 0.82 | 0.19 | 0.891 | F 81% |
| 63 | 7.87 to 7.98 | 0.47 | 0.04 | 0.876 | F 89% |
| 64 | 7.92 to 8.04 | 0.57 | 0.03 | 0.874 | F 87% |
| 65 | 8.05 to 8.11 | 0.38 | 0.02 | 0.872 | F 95% |
| 66 | 8.08 to 8.14 | 0.37 | 0.03 | 0.871 | F 94% |
| 67 | 8.22 to 8.29 | 0.46 | 0.02 | 0.866 | F 93% |
| 68 | 8.30 to 8.53 | 0.50 | 0.04 | 0.862 | F 94% |
| 69 | 10.29 to 10.41 | 0.17 | 0.01 | 0.800 | F 100% |
| 70 | 10.45 to 10.51 | 0.21 | 0.00 | 0.795 | F 100% |
| 71 | 10.94 to 11.08 | 0.12 | 0.02 | 0.777 | F 100% |
| 72 | 11.11 to 11.21 | 0.14 | 0.01 | 0.772 | F 100% |
| 73 | 11.37 to 11.38 | 0.25 | 0.01 | 0.764 | F 99% |
| 74 | 11.38 to 11.43 | 0.25 | 0.01 | 0.764 | F 99% |
| 75 | 12.11 to 12.16 | 0.34 | 0.02 | 0.737 | F 96% |
| 76 | 12.16 to 12.21 | 0.33 | 0.01 | 0.736 | F 97% |
| 77 | 14.02 to 14.18 | 0.10 | 0.05 | 0.664 | F 88% |
| 78 | 14.16 to 14.19 | 0.05 | 0.03 | 0.663 | F 90% |
| 79 | 14.19 to 14.27 | 0.09 | 0.03 | 0.661 | F 89% |
| 80 | 14.22 to 14.29 | 0.13 | 0.03 | 0.659 | F 89% |
| 81 | 14.43 to 14.47 | 0.12 | 0.00 | 0.652 | F 91% |
| 82 | 14.47 to 14.51 | 0.12 | 0.00 | 0.651 | F 91% |
| 83 | 14.72 to 14.76 | 0.12 | 0.02 | 0.642 | F 90% |
| 84 | 14.74 to 14.79 | 0.12 | 0.01 | 0.641 | F 90% |
| 85 | 14.84 to 15.00 | 0.27 | 0.02 | 0.635 | F 93% |
| 86 | 14.97 to 15.17 | 0.27 | 0.02 | 0.630 | F 91% |
| 87 | 15.26 to 15.35 | 0.13 | 0.01 | 0.620 | F 90% |
| 88 | 15.36 to 15.41 | 0.12 | 0.02 | 0.618 | F 90% |
| 89 | 15.41 to 15.69 | 0.21 | 0.05 | 0.611 | F 80% |
| 90 | 15.54 to 15.72 | 0.21 | 0.07 | 0.608 | F 83% |
| 91 | 15.68 to 15.89 | 0.21 | 0.05 | 0.604 | F 87% |
| 92 | 15.76 to 15.90 | 0.24 | 0.04 | 0.602 | F 87% |
| 93 | 15.90 to 16.18 | 0.28 | 0.03 | 0.594 | F 85% |
| 94 | 16.08 to 16.33 | 0.26 | 0.04 | 0.587 | F 87% |
| 95 | 16.37 to 16.52 | 0.16 | 0.01 | 0.579 | F 88% |
| 96 | 16.48 to 16.56 | 0.17 | 0.02 | 0.577 | F 90% |
| 97 | 17.28 to 17.41 | 0.05 | 0.01 | 0.546 | F 73% |
| 98 | 17.40 to 17.53 | 0.06 | 0.01 | 0.542 | F 70% |
| 99 | 17.91 to 18.23 | −0.21 | 0.02 | 0.521 | F 73% |
| 100 | 17.97 to 18.26 | −0.20 | 0.04 | 0.519 | F 72% |
| 101 | 18.33 to 18.83 | −0.19 | 0.03 | 0.504 | B 52% |
| 102 | 18.57 to 19.05 | −0.18 | 0.04 | 0.495 | B 52% |
| 103 | 19.06 to 19.22 | −0.06 | 0.01 | 0.483 | F 76% |
| 104 | 19.08 to 19.35 | −0.05 | 0.01 | 0.481 | F 75% |
| 105 | 20.65 to 20.97 | 0.42 | 0.02 | 0.428 | F 55% |
| 106 | 20.96 to 21.84 | 0.34 | 0.02 | 0.412 | F 63% |
| 107 | 22.66 to 22.75 | 0.04 | 0.00 | 0.369 | F 88% |
| 108 | 22.72 to 22.84 | 0.05 | 0.01 | 0.366 | F 88% |
| 109 | 25.13 to 25.22 | 0.09 | 0.00 | 0.299 | F 88% |
| 110 | 25.19 to 25.36 | 0.09 | 0.00 | 0.297 | F 88% |
| 111 | 26.26 to 26.39 | 0.11 | 0.01 | 0.271 | F 62% |
| 112 | 26.42 to 26.65 | 0.09 | 0.01 | 0.265 | F 81% |
| 113 | 26.72 to 26.79 | 0.10 | 0.00 | 0.261 | F 95% |
| 114 | 26.80 to 27.63 | 0.13 | 0.02 | 0.255 | F 69% |
| 115 | 29.62 to 29.85 | 0.04 | 0.01 | 0.198 | B 72% |
| 116 | 29.66 to 30.27 | 0.04 | 0.01 | 0.195 | B 72% |
| 117 | 32.41 to 32.96 | 0.10 | 0.01 | 0.148 | B 77% |
| 118 | 33.07 to 33.77 | 0.09 | 0.01 | 0.138 | B 78% |
| 119 | 34.18 to 35.04 | −0.10 | 0.02 | 0.122 | B 79% |
| 120 | 34.65 to 35.23 | −0.13 | 0.04 | 0.119 | B 79% |
| 121 | 36.47 to 36.95 | 0.14 | 0.01 | 0.098 | B 77% |
| 122 | 36.85 to 37.03 | 0.10 | 0.02 | 0.095 | B 77% |
| 123 | 37.23 to 37.45 | −0.04 | 0.01 | 0.091 | B 77% |
| 124 | 37.39 to 37.84 | −0.03 | 0.01 | 0.089 | B 77% |
| 125 | 37.79 to 38.25 | −0.02 | 0.02 | 0.086 | B 77% |
| 126 | 37.93 to 39.43 | 0.01 | 0.03 | 0.080 | B 77% |
| 127 | 39.43 to 39.76 | −0.07 | 0.02 | 0.072 | B 77% |
| 128 | 39.62 to 40.50 | −0.05 | 0.01 | 0.069 | B 77% |
| 129 | 43.12 to 43.28 | 0.04 | 0.01 | 0.048 | B 76% |
| 130 | 43.35 to 43.90 | 0.02 | 0.01 | 0.046 | B 76% |
| 131 | 43.94 to 44.40 | 0.04 | 0.01 | 0.043 | B 76% |
| 132 | 44.27 to 44.69 | 0.07 | 0.01 | 0.041 | B 76% |

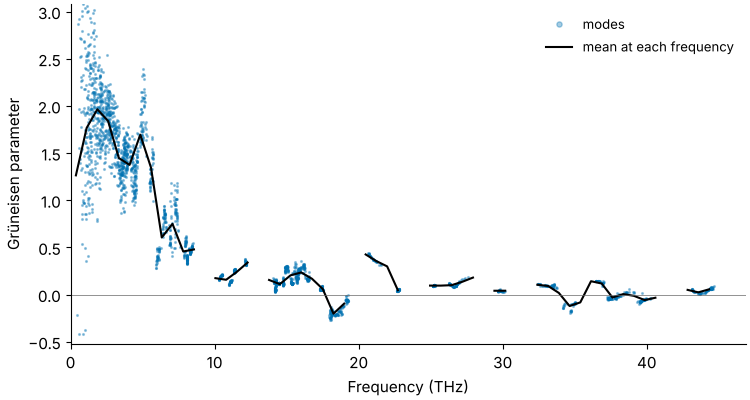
The volume Grüneisen parameters of 2,500 modes of S173 picked at random from the mesh, of which 19 lie outside the plot. A positive one softens as the crystal swells. Modes with a negative one hold 4.7% of the heat capacity at 300 K.

#### Expansion to first order

Warming at a fixed cell builds up a thermal pressure, positive in compression, whose slope with temperature is Σ c·γᵢ/V over the modes, where c is a mode's heat capacity. Letting the cell yield turns that into α = S·Σ c·γ/V. At 300 K, Cv = 2.1154 k per atom and V = 12.870 Å³ per atom, so Cv/V = 2.2693 MPa/K.

| Direction | γ, weighted by heat capacity | Thermal pressure's slope (MPa/K) | α (10⁻⁶/K) |
| --- | --- | --- | --- |
| xx | 1.141 | 2.590 | 91.18 |
| yy | 1.107 | 2.513 | 57.50 |
| zz | 0.947 | 2.149 | 25.39 |
| yz | 0.000 | 0.000 | 0.00 |
| xz | 0.010 | 0.022 | 80.00 |
| xy | 0.000 | 0.000 | 0.00 |

The first three add up to a volume coefficient of 174.1×10⁻⁶/K, and the shears are engineering strains. The tensor's principal values are 6.5, 57.5, 110.1×10⁻⁶/K. Zero-point motion alone swells the static cell by 1.58% in volume. The heat capacity at constant pressure adds T·V·α·C·α, which is 0.1222 k per atom at 300 K.

| T (K) | γ = αBV/Cv | α along a (10⁻⁶/K) | along b | along c | α volume | Volume over the static one (%) | Cp (J/(K mol of atoms)) |
| --- | --- | --- | --- | --- | --- | --- | --- |
| 30 | 1.976 | 41.04 | 11.34 | 24.97 | 58.15 | 1.651 | 3.267 |
| 40 | 1.896 | 52.23 | 18.27 | 32.71 | 79.87 | 1.721 | 4.689 |
| 50 | 1.828 | 60.46 | 24.26 | 38.53 | 97.16 | 1.809 | 5.934 |
| 75 | 1.691 | 72.64 | 35.33 | 47.67 | 125.83 | 2.092 | 8.363 |
| 100 | 1.580 | 78.68 | 42.38 | 52.68 | 142.10 | 2.428 | 10.175 |
| 125 | 1.482 | 82.08 | 47.00 | 55.75 | 152.11 | 2.797 | 11.679 |
| 150 | 1.396 | 84.23 | 50.15 | 57.77 | 158.73 | 3.186 | 13.003 |
| 200 | 1.260 | 86.77 | 54.03 | 60.21 | 166.76 | 4.002 | 15.255 |
| 250 | 1.164 | 88.18 | 56.20 | 61.57 | 171.28 | 4.848 | 17.089 |
| 300 | 1.094 | 89.04 | 57.50 | 62.41 | 174.07 | 5.712 | 18.604 |

Under 30 K the mesh is too coarse for the few modes that count. By 350 K the strain from warming has passed 1.7% in the mean or 3% in one direction, and a theory of first order gives no value.

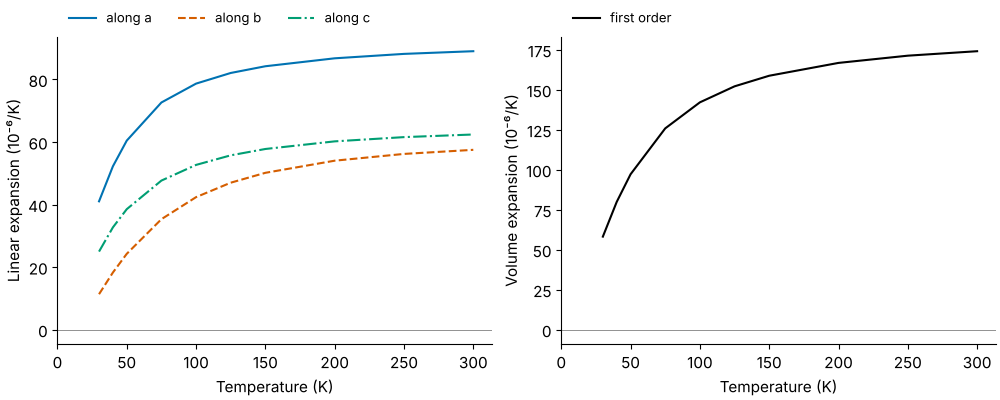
The coefficients of thermal expansion of S173, along the conventional cell's axes to first order (left) and of its volume (right). The first-order curves end before the strain from warming passes 1.7% in the mean or 3% in one direction.

#### The quasi-harmonic approximation over volume

At each of these volumes the cell's shape and the atoms were relaxed in the static potential, and the phonons were calculated again. Energies are in meV per atom, the static one being measured from the static minimum.

| Change (%) | Volume (Å³/atom) | Static energy | Static pressure (GPa) | Lowest mode (THz) | Mean (THz) | Phonons' free energy at 0 K | 300 K | 600 K | 900 K | In the fit |
| --- | --- | --- | --- | --- | --- | --- | --- | --- | --- | --- |
| −3.5 | 12.419 | 0.78 | 0.587 | 0.14 | 13.132 | 81.47 | 41.95 | −55.45 | −187.59 | yes |
| −2.0 | 12.612 | 0.24 | 0.314 | 0.14 | 13.084 | 81.17 | 40.99 | −57.29 | −190.32 | yes |
| −1.0 | 12.741 | 0.06 | 0.150 | 0.12 | 13.053 | 80.97 | 40.34 | −58.54 | −192.19 | yes |
| 0.0 | 12.870 | 0.00 | 0.000 | 0.11 | 13.023 | 80.79 | 39.69 | −59.79 | −194.05 | yes |
| 1.0 | 12.998 | 0.06 | −0.136 | 0.08 | 12.994 | 80.61 | 39.07 | −60.99 | −195.82 | yes |
| 2.0 | 13.127 | 0.21 | −0.258 | 0.01 | 12.967 | 80.44 | 38.43 | −62.22 | −197.65 | no |
| 3.5 | 13.320 | 0.62 | −0.416 | 0.09i | 12.929 | 80.20 | 37.46 | −64.12 | −200.49 | no |
| 5.0 | 13.513 | 1.20 | −0.542 | 0.13i | 12.894 | 79.99 | 36.52 | −65.94 | −203.21 | no |
| 7.0 | 13.771 | 2.17 | −0.646 | 0.23i | 12.858 | 79.77 | 35.43 | −68.12 | −206.47 | no |
| 9.5 | 14.092 | 1.94 | −0.528 | 0.31i | 12.844 | 79.68 | 32.87 | −73.77 | −215.15 | no |

Modes that are imaginary or under 0.1 THz are left out of the sums, and take their entropy with them. So the fit uses the longest run of volumes round the static one in which a real lowest mode keeps a third of its frequency, the share that is left out changes by under 0.05%, the cell relaxed, and the results lie on smooth curves.

Fewer than five volumes remain, or the least free energy lies outside them even at 0 K, so this route gives no value.

#### Error bars

The first-order calculation was repeated with a supercell of 1496 atoms, a mesh of 6×6×4 and strains of ±1.0%. Its lowest mode is 0.38i THz. At 300 K the two runs give the following.

| Run | α along a (10⁻⁶/K) | along b | along c | α volume | γ = αBV/Cv | Static B (GPa) | Cp (J/(K mol of atoms)) | Entropy (J/(K mol of atoms)) |
| --- | --- | --- | --- | --- | --- | --- | --- | --- |
| Main | 89.04 | 57.50 | 62.41 | 174.07 | 1.09 | 14.27 | 18.60 | 24.56 |
| Repeated | 93.43 | 56.10 | 62.32 | 177.67 | 1.12 | 14.30 | 18.64 | 24.56 |

| Value | Source | Arithmetic | Change |
| --- | --- | --- | --- |
| Volume expansion, first order (10⁻⁶/K) | supercell, mesh and strain | 177.67 − 174.07 | 3.60 |
| Grüneisen parameter, αBV/Cv | supercell, mesh and strain | 1.12 − 1.09 | 0.03 |
| Cp (J/(K mol of atoms)) | supercell, mesh and strain | 18.64 − 18.60 | 0.04 |
| Cp (J/(K mol of atoms)) | the expansion's bar | 2 × 3.60/174.07 × 1.02, which is Cp − Cv | 0.04 |
| Vibrational entropy (J/(K mol of atoms)) | supercell, mesh and strain | 24.56 − 24.56 | 0.00 |
| Static bulk modulus (GPa) | supercell, mesh and strain | 14.30 − 14.27 | 0.03 |

A value's bar is the root of the sum of the squares of its changes, and at least one in the last place that is printed.

### The polymorph's values

| At 300 K | Value | Error bar | The bar covers |
| --- | --- | --- | --- |
| Volume expansion, first order (10⁻⁶/K) | 174.1 | ±3.6 | supercell, mesh and strain |
| Grüneisen parameter, αBV/Cv | 1.09 | ±0.03 | supercell, mesh and strain |
| Cp (J/(K mol of atoms)) | 18.60 | ±0.06 | supercell, mesh and strain; the expansion's bar |
| Vibrational entropy (J/(K mol of atoms)) | 24.56 | ±0.01 | supercell, mesh and strain |
| Static bulk modulus (GPa) | 14.3 | ±0.1 | supercell, mesh and strain |
| Cp (J/(g K)) | 0.832 | ±0.003 | supercell, mesh and strain; the expansion's bar |
| Debye temperature of the hot limit, from the mean square frequency (K) | 1097 | not calculated | nothing |

The linear expansion of S173 at 300 K, to first order and in 10⁻⁶/K, is:

| Run | Along a | Along b | Along c | Least principal value | Middle | Greatest |
| --- | --- | --- | --- | --- | --- | --- |
| Main | 89.0 | 57.5 | 62.4 | 6.5 | 57.5 | 110.1 |
| Repeated with other settings | 93.4 | 56.1 | 62.3 | 9.3 | 56.1 | 112.3 |

As a test, six supercells were drawn from the harmonic phonons' own distribution of displacements, with zero-point motion. This is the rms force that the harmonic constants miss in them, as a share of the whole, at the first of 100, 300 and 600 K where it passes 40%. The test's supercell is smaller than the phonons', and has harmonic constants of its own. A large share need not shift an element's mean frequency much.

| T (K) | All atoms of S173 | B | F | Na | Sb |
| --- | --- | --- | --- | --- | --- |
| 100 | 29% | 24% | 35% | 41% | 19% |
| 300 | 55% | 37% | 64% | 72% | 36% |

No bar covers anharmonicity beyond the quasi-harmonic level or the functional's error. For S173 the route over volume gave too little to compare with, so the expansion's bar lacks the two theories' difference, which may be its largest part. With the force constants interpolated between the supercell's own wave vectors, S173 has imaginary modes down to 0.18i THz, which are left out of any sum that meets them. At q = (−1/8, 0, 0) in the conventional cell's reciprocal axes, interpolation gives 0.18i THz, and a supercell that holds that wave vector gives 0.26 THz. So that mode is an artefact of the interpolation. In S173 55% of the rms force at 300 K isn't harmonic, so its values at that temperature and above are rough. For Na in S173 41% of the rms force isn't harmonic at 100 K, so that element's motion is rough from there. No separate long-range electric term is added to the phonons, so the splitting of longitudinal from transverse optical modes is missing at Γ and rough near it. Values above room temperature assume that the phase survives.

## Inelastic neutron scattering of polymorph S173

The phonons here are calculated in the learned interatomic potential that was used for the structure search.

A neutron that creates a phonon loses that phonon's energy, so the scattering at each momentum transfer Q maps the spectrum. For one mode of angular frequency ω and eigenvector e, the strength is |Σ b·exp(−Q·U·Q/2)·(Q·e)/√m|²·(n + 1)·ħ/(2ω). Σ runs over the primitive cell's N atoms, b is the natural element's coherent scattering length in pymatgen's table, U the atom's mean square displacement, m its mass and n the mode's occupation. The dynamical matrix is taken at Q with the atoms' positions in its phases, so e already holds the phase factor through which the atoms interfere. S(Q, E) is the sum of the strengths in an energy bin, averaged over the directions of Q, and divided by N and by the bin's width. Modes under 0.1 THz are left out.

### Polymorph S173

The phonons are the learned potential's, from a supercell of 3432 atoms. In each of 40 shells of Q, 0.25 1/Å thick, 100 vectors were drawn at random. The table gives S(Q, E) in thousandths of fm² per meV and atom, averaged over ranges of Q in 1/Å. Empty rows are skipped. Below the optical modes the scattering comes from few of the vectors, and is the least sure. Warming fills the low modes, but its thermal factor also weakens every one-phonon line, so the warm spectrum can lie under the cold one at high energies.

| Energy (meV) | 20 K, Q 0 to 2 | 20 K, Q 2 to 4 | 20 K, Q 4 to 6 | 20 K, Q 6 to 8 | 20 K, Q 8 to 10 | 300 K, Q 2 to 10 |
| --- | --- | --- | --- | --- | --- | --- |
| 0.0 to 2.6 | 8.6 | 58.5 | 104.3 | 180.9 | 254.0 | 308.8 |
| 2.6 to 5.2 | 14.8 | 120.6 | 312.3 | 466.5 | 626.1 | 472.3 |
| 5.2 to 7.8 | 14.7 | 110.6 | 280.9 | 435.9 | 579.7 | 275.3 |
| 7.8 to 10.4 | 10.6 | 68.0 | 172.4 | 265.1 | 358.6 | 141.3 |
| 10.4 to 13.0 | 9.8 | 56.2 | 134.7 | 216.1 | 296.7 | 99.1 |
| 13.0 to 15.6 | 7.4 | 48.1 | 109.7 | 178.6 | 244.2 | 78.7 |
| 15.6 to 18.2 | 3.6 | 25.0 | 63.1 | 101.3 | 132.1 | 38.3 |
| 18.2 to 20.8 | 3.5 | 24.5 | 61.1 | 98.1 | 129.8 | 33.5 |
| 20.8 to 23.4 | 1.2 | 6.8 | 16.3 | 29.2 | 37.7 | 10.4 |
| 23.4 to 26.0 | 1.2 | 7.8 | 18.5 | 29.5 | 44.6 | 10.4 |
| 26.0 to 28.6 | 1.7 | 8.8 | 21.8 | 37.9 | 49.8 | 12.3 |
| 28.6 to 31.2 | 1.9 | 8.6 | 20.2 | 35.5 | 45.8 | 10.1 |
| 31.2 to 33.8 | 1.7 | 10.0 | 26.2 | 42.2 | 57.1 | 10.8 |
| 33.8 to 36.4 | 0.9 | 4.7 | 12.8 | 20.0 | 27.4 | 4.6 |
| 41.6 to 44.2 | 0.8 | 4.0 | 10.1 | 16.2 | 20.8 | 3.2 |
| 44.2 to 46.8 | 0.8 | 3.5 | 9.7 | 16.1 | 20.1 | 3.1 |
| 46.8 to 49.4 | 0.7 | 3.4 | 9.6 | 15.6 | 20.1 | 3.6 |
| 49.4 to 52.0 | 0.7 | 3.4 | 8.8 | 15.2 | 19.9 | 3.4 |
| 57.1 to 59.7 | 0.8 | 4.4 | 18.4 | 25.9 | 32.0 | 3.8 |
| 59.7 to 62.3 | 1.1 | 5.3 | 23.1 | 32.5 | 41.4 | 5.7 |
| 62.3 to 64.9 | 0.9 | 4.3 | 18.5 | 25.4 | 34.6 | 5.4 |
| 64.9 to 67.5 | 0.8 | 4.2 | 15.5 | 24.2 | 31.2 | 5.3 |
| 67.5 to 70.1 | 0.3 | 1.7 | 8.4 | 11.4 | 15.8 | 2.8 |
| 70.1 to 72.7 | 0.1 | 1.5 | 9.5 | 10.3 | 16.7 | 2.7 |
| 72.7 to 75.3 | 0.3 | 2.3 | 6.3 | 9.3 | 13.9 | 2.3 |
| 75.3 to 77.9 | 0.2 | 2.2 | 6.4 | 9.8 | 13.7 | 2.0 |
| 77.9 to 80.5 | 0.5 | 2.5 | 7.0 | 11.1 | 17.0 | 2.6 |
| 83.1 to 85.7 | 0.1 | 0.5 | 1.3 | 2.1 | 3.0 | 0.5 |
| 85.7 to 88.3 | 0.3 | 1.2 | 4.3 | 7.4 | 8.5 | 1.4 |
| 88.3 to 90.9 | 0.1 | 0.3 | 1.0 | 1.7 | 2.1 | 0.3 |
| 93.5 to 96.1 | 0.6 | 1.6 | 5.5 | 9.2 | 11.0 | 1.9 |
| 103.9 to 106.5 | 0.6 | 1.3 | 5.0 | 8.2 | 9.9 | 1.5 |
| 106.5 to 109.1 | 0.2 | 1.0 | 2.3 | 4.0 | 5.6 | 0.8 |
| 109.1 to 111.7 | 0.6 | 2.0 | 5.9 | 10.0 | 12.2 | 1.5 |
| 111.7 to 114.3 | 0.1 | 0.4 | 0.9 | 1.6 | 2.2 | 0.3 |
| 114.3 to 116.9 | 0.0 | 0.0 | 0.0 | 0.0 | 0.0 | 0.0 |
| 122.1 to 124.7 | 0.3 | 2.5 | 4.4 | 8.4 | 11.3 | 2.1 |
| 124.7 to 127.3 | 0.0 | 0.0 | 0.1 | 0.2 | 0.2 | 0.0 |
| 132.5 to 135.1 | 0.1 | 0.7 | 0.9 | 2.2 | 3.1 | 0.7 |
| 135.1 to 137.7 | 0.1 | 1.1 | 1.8 | 4.5 | 5.3 | 1.2 |
| 137.7 to 140.3 | 0.1 | 0.8 | 1.2 | 2.7 | 3.6 | 0.8 |
| 140.3 to 142.9 | 0.0 | 0.5 | 0.7 | 1.4 | 2.2 | 0.4 |
| 142.9 to 145.5 | 0.2 | 2.1 | 2.9 | 6.8 | 8.9 | 1.6 |
| 145.5 to 148.1 | 0.0 | 0.0 | 0.0 | 0.0 | 0.1 | 0.0 |
| 150.7 to 153.3 | 0.2 | 2.5 | 3.3 | 8.0 | 11.4 | 2.3 |
| 153.3 to 155.9 | 0.2 | 2.2 | 3.1 | 6.9 | 9.3 | 1.4 |
| 155.9 to 158.5 | 0.1 | 1.8 | 2.3 | 5.8 | 7.6 | 1.1 |
| 158.5 to 161.1 | 0.0 | 0.6 | 0.8 | 1.6 | 2.0 | 0.4 |
| 161.1 to 163.7 | 0.1 | 1.0 | 1.1 | 2.6 | 3.7 | 0.6 |
| 163.7 to 166.2 | 0.1 | 1.4 | 1.9 | 4.6 | 6.0 | 1.0 |
| 166.2 to 168.8 | 0.0 | 0.2 | 0.3 | 0.5 | 0.8 | 0.1 |
| 176.6 to 179.2 | 0.1 | 1.1 | 1.4 | 3.2 | 5.0 | 0.6 |
| 179.2 to 181.8 | 0.1 | 1.1 | 1.3 | 2.9 | 4.1 | 0.5 |
| 181.8 to 184.4 | 0.2 | 2.1 | 2.6 | 5.4 | 7.9 | 0.9 |
| 184.4 to 187.0 | 0.0 | 0.1 | 0.1 | 0.2 | 0.4 | 0.0 |

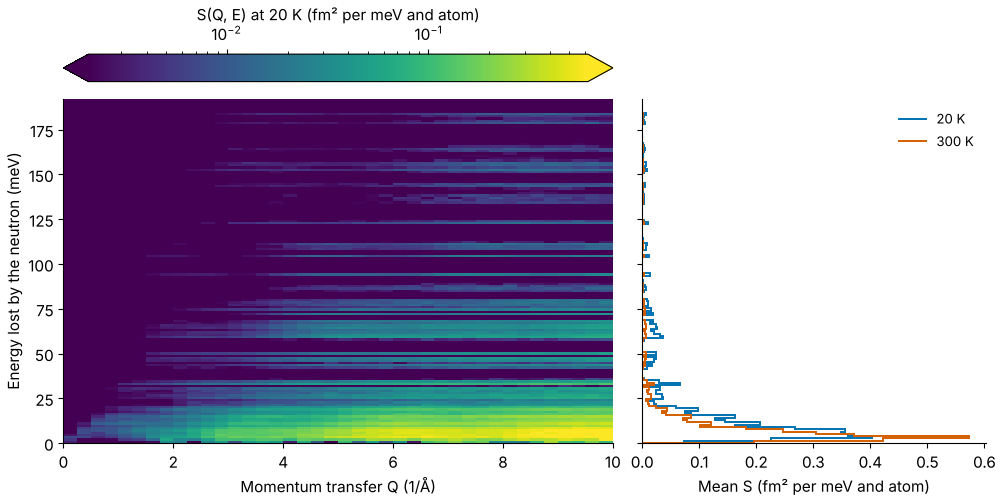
The coherent one-phonon scattering by a powder of S173 at 20 K (left, on a logarithmic scale), and its mean over Q from 2 to 10 1/Å at two temperatures (right). The speckle comes from sampling 100 vectors in each shell of Q.

These are the peaks of the mean spectrum at 20 K. A peak is a bin, 1.30 meV wide, that stands over three combined standard errors above the dip between it and any higher one. The search starts after the first bin that lies wholly above 0.1 THz, and at most the ten highest are listed.

| Energy (meV) | THz | S (fm² per meV and atom) | Standard error of S over ten batches of directions |
| --- | --- | --- | --- |
| 3.2 | 0.79 | 0.4020 | ±0.0065 |
| 11.0 | 2.67 | 0.2072 | ±0.0025 |
| 14.9 | 3.61 | 0.1619 | ±0.0011 |
| 18.8 | 4.55 | 0.0976 | ±0.0011 |
| 25.3 | 6.12 | 0.0370 | ±0.0009 |
| 30.5 | 7.38 | 0.0313 | ±0.0006 |
| 33.1 | 8.01 | 0.0662 | ±0.0009 |
| 47.4 | 11.46 | 0.0243 | ±0.0004 |
| 59.1 | 14.29 | 0.0365 | ±0.0004 |
| 64.3 | 15.55 | 0.0255 | ±0.0005 |

### Limits

As a test, six supercells were drawn from the harmonic phonons' own distribution of displacements, with zero-point motion. This is the rms force that the harmonic constants miss in them, as a share of the whole, at the first of 100, 300 and 600 K where it passes 40%. The test's supercell is smaller than the phonons', and has harmonic constants of its own. A large share need not shift an element's mean frequency much.

| T (K) | All atoms of S173 | B | F | Na | Sb |
| --- | --- | --- | --- | --- | --- |
| 100 | 29% | 24% | 35% | 41% | 19% |
| 300 | 55% | 37% | 64% | 72% | 36% |

The bars cover the sampling alone. Incoherent scattering, absorption, scattering by several phonons and the modes' widths are left out, as is which Q and E an instrument can reach. With the force constants interpolated between the supercell's own wave vectors, S173 has imaginary modes down to 0.18i THz, which are left out of any sum that meets them. At q = (−1/8, 0, 0) in the conventional cell's reciprocal axes, interpolation gives 0.18i THz, and a supercell that holds that wave vector gives 0.26 THz. So that mode is an artefact of the interpolation. In S173 55% of the rms force at 300 K isn't harmonic, so its values at that temperature and above are rough. For Na in S173 41% of the rms force isn't harmonic at 100 K, so that element's motion is rough from there. No separate long-range electric term is added to the phonons, so the splitting of longitudinal from transverse optical modes is missing at Γ and rough near it. Neutrons are strongly absorbed by natural B, and that absorption is left out.

## Powder patterns and thermal motion of polymorph S173

DFT here is VASP in r²SCAN+rVV10.

The phonons here are calculated in the learned interatomic potential that was used for the structure search.

A powder pattern is how a laboratory would recognise the phase. The lines' places follow from the cell by Bragg's law, λ = 2d sin θ, and their strengths from the structure factor F = Σ f·exp(−2π² g·U·g)·exp(2πi g·r), summed over the atoms. Here g is the reciprocal vector of length 1/d, r an atom's place, U its tensor of mean square displacements, and f its scattering strength. For X-rays f starts at the atomic number and falls with sin θ/λ, and for neutrons it's a fixed length, which doesn't grow with the atomic number. Both come from standard tables for neutral, natural atoms. The wavelength is set to λ = 1.5406 Å (copper Kα₁) throughout.

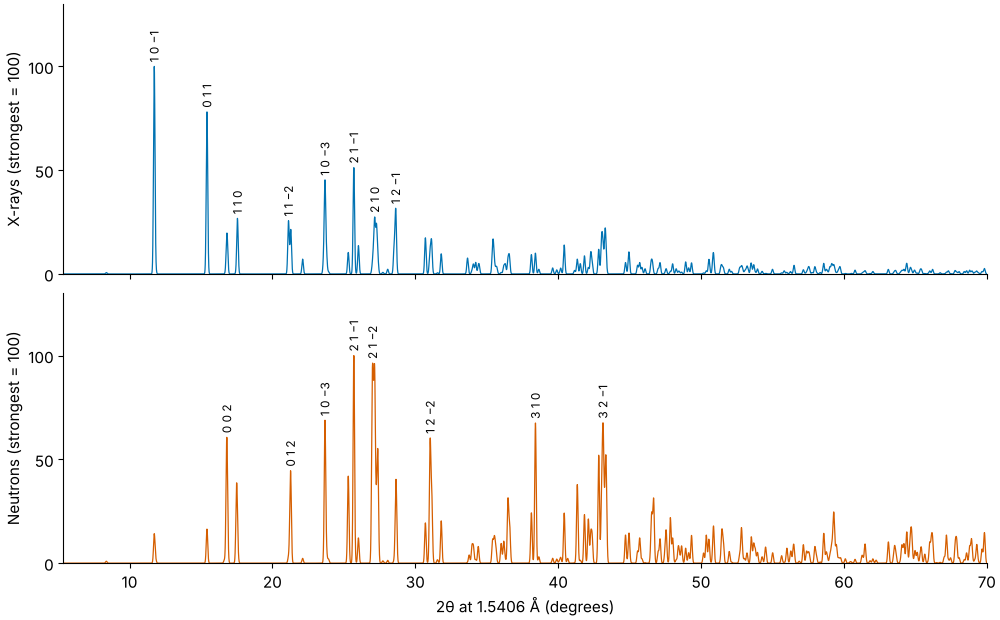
The calculated powder pattern of S173, for X-rays (top) and neutrons (bottom). Lines are given a full width of 0.12°, and some strong peaks are labelled, in the conventional cell of S173, by the reflection that adds the most at their top.

### Polymorph S173

DFT's static cell, in P2_1, has a = 7.816, b = 6.716 and c = 11.105 Å, with α = 90.0°, β = 109.9° and γ = 90.0°. The thermal strain comes from the learned potential's phonons in twelve strained cells. To first order it is the elastic compliance times Σ E·γ/V, where E is a mode's energy with its zero-point part, γ its Grüneisen tensor and V the volume. At 300 K that gives 2.77%, 1.90% and 2.07% along a, b and c. The cell then has a = 8.032, b = 6.843 and c = 11.333 Å, with α = 90.0°, β = 111.5° and γ = 90.0°, which is 5.8% larger in volume. The fractional coordinates are left as DFT's.

#### Thermal motion

An atom of mass m has U = Σ E·e·e*/(m·ω²), averaged over the mesh's wave vectors and summed over the branches, where E is a mode's energy with its zero-point part and e the atom's part of its eigenvector. These come from the learned potential's harmonic phonons, on a mesh of 8×8×6. A finite mesh misses a little of the longest waves' motion. At 300 K the distinct sites have the following, in Å², with B = 8π²U for the mean.

| Element and Wyckoff letter | x | y | z | Least U | Middle | Greatest | Mean U | B |
| --- | --- | --- | --- | --- | --- | --- | --- | --- |
| B a | 0.3361 | 0.9010 | 0.4527 | 0.0261 | 0.0320 | 0.0411 | 0.0331 | 2.61 |
| B a | 0.8354 | 0.7040 | 0.8950 | 0.0297 | 0.0387 | 0.0555 | 0.0413 | 3.26 |
| B a | 0.8801 | 0.7443 | 0.5375 | 0.0175 | 0.0218 | 0.0331 | 0.0241 | 1.91 |
| B a | 0.4221 | 0.6008 | 0.0885 | 0.0225 | 0.0300 | 0.0456 | 0.0327 | 2.58 |
| F a | 0.7742 | 0.3465 | 0.1946 | 0.0244 | 0.0280 | 0.0452 | 0.0325 | 2.57 |
| F a | 0.1326 | 0.4594 | 0.8143 | 0.0242 | 0.0364 | 0.0440 | 0.0349 | 2.75 |
| F a | 0.5868 | 0.9074 | 0.8675 | 0.0277 | 0.0395 | 0.0482 | 0.0385 | 3.04 |
| F a | 0.2584 | 0.1348 | 0.4275 | 0.0252 | 0.0280 | 0.0682 | 0.0405 | 3.20 |
| F a | 0.5685 | 0.7043 | 0.1700 | 0.0188 | 0.0406 | 0.1032 | 0.0542 | 4.28 |
| F a | 0.2053 | 0.7978 | 0.3626 | 0.0298 | 0.0526 | 0.0902 | 0.0575 | 4.54 |
| F a | 0.1060 | 0.4261 | 0.4067 | 0.0206 | 0.0344 | 0.0522 | 0.0357 | 2.82 |
| F a | 0.0852 | 0.3462 | 0.1478 | 0.0306 | 0.0810 | 0.1186 | 0.0767 | 6.06 |
| F a | 0.4956 | 0.9218 | 0.4337 | 0.0270 | 0.0550 | 0.0986 | 0.0602 | 4.75 |
| F a | 0.2725 | 0.0757 | 0.1846 | 0.0324 | 0.0670 | 0.0757 | 0.0584 | 4.61 |
| F a | 0.2612 | 0.6973 | 0.0588 | 0.0311 | 0.0557 | 0.0967 | 0.0612 | 4.83 |
| F a | 0.9561 | 0.1348 | 0.4114 | 0.0205 | 0.0303 | 0.0808 | 0.0439 | 3.47 |
| F a | 0.5337 | 0.0751 | 0.0332 | 0.0201 | 0.0392 | 0.0434 | 0.0342 | 2.70 |
| F a | 0.8312 | 0.7494 | 0.4062 | 0.0181 | 0.0345 | 0.0406 | 0.0311 | 2.46 |
| F a | 0.1229 | 0.1765 | 0.9808 | 0.0306 | 0.0551 | 0.1311 | 0.0723 | 5.71 |
| F a | 0.3455 | 0.8670 | 0.5754 | 0.0249 | 0.0709 | 0.1068 | 0.0675 | 5.33 |
| Na a | 0.9448 | 0.6282 | 0.2408 | 0.0233 | 0.0295 | 0.0650 | 0.0393 | 3.10 |
| Sb a | 0.6867 | 0.0982 | 0.2358 | 0.0199 | 0.0245 | 0.0275 | 0.0239 | 1.89 |

| T (K) | Mean U of B | Mean U of F | Mean U of Na | Mean U of Sb |
| --- | --- | --- | --- | --- |
| 0 | 0.0046 | 0.0065 | 0.0062 | 0.0021 |
| 100 | 0.0123 | 0.0181 | 0.0145 | 0.0082 |
| 200 | 0.0224 | 0.0338 | 0.0267 | 0.0160 |
| 300 | 0.0328 | 0.0500 | 0.0393 | 0.0239 |
| 400 | 0.0432 | 0.0662 | 0.0520 | 0.0319 |
| 600 | 0.0642 | 0.0989 | 0.0777 | 0.0477 |
| 900 | 0.0959 | 0.1481 | 0.1163 | 0.0715 |

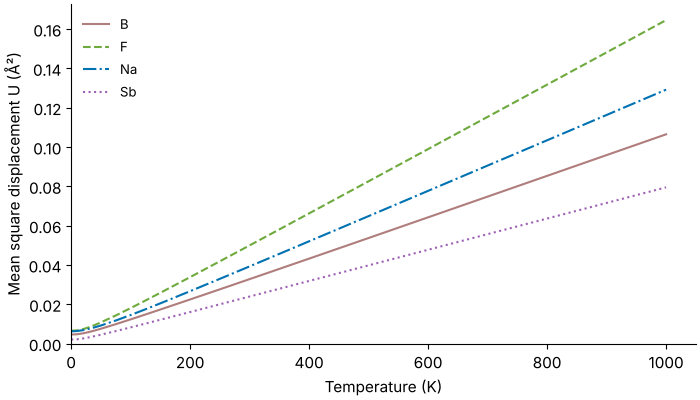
The harmonic mean square displacement along one direction in S173, averaged over directions and over each element's atoms. What remains at 0 K is zero-point motion.

#### The strongest X-ray line, worked through

For 1 0 −1, d = 7.5370 Å, so 2θ = 11.73° and sin θ/λ = 0.0663 per Å. Each element's sum is over its atoms in the calculated cell of 44, and holds their phases and thermal factors.

| Element | f (electrons) | Sum, real part | Imaginary part |
| --- | --- | --- | --- |
| B | 4.54 | 1.237 | 0.000 |
| F | 8.68 | −1.326 | 0.000 |
| Na | 10.32 | −0.557 | 0.000 |
| Sb | 49.17 | −1.890 | 0.000 |

Adding f times each sum gives |F| = 104.6 electrons. The line's strength is |F|² times the number of equivalent reflections, 2, times the Lorentz and polarisation factor (1 + cos²2θ)/(sin²θ·cos θ) = 188.5. Neutrons have the same form without the factor 1 + cos²2θ.

#### Lines

From 2θ = 3.1° to 70°, 245 distinct reflections reach 1% of the strongest for X-rays or for neutrons. These are the 150 strongest. Reflections that overlap are listed apart.

| h k l | d (Å) | 2θ (°) | Equivalents | X-ray F (electrons) | X-ray strength (strongest = 100) | Neutron F (fm) | Neutron strength (strongest = 100) |
| --- | --- | --- | --- | --- | --- | --- | --- |
| 1 0 −1 | 7.5370 | 11.73 | 2 | 104.6 | 100.0 | 13.5 | 13.9 |
| 0 1 1 | 5.7409 | 15.42 | 4 | 86.4 | 78.3 | 13.6 | 16.4 |
| 0 0 2 | 5.2740 | 16.80 | 2 | 50.9 | 11.4 | 34.8 | 45.5 |
| 1 0 1 | 5.2589 | 16.85 | 2 | 49.5 | 10.7 | 23.8 | 21.1 |
| 1 1 −1 | 5.0665 | 17.49 | 4 | 10.6 | 0.9 | 21.9 | 33.4 |
| 1 1 0 | 5.0478 | 17.56 | 4 | 57.3 | 26.4 | 12.5 | 10.8 |
| 1 1 −2 | 4.2017 | 21.13 | 4 | 68.1 | 25.5 | 7.6 | 2.8 |
| 0 1 2 | 4.1774 | 21.25 | 4 | 21.1 | 2.4 | 22.7 | 24.5 |
| 1 1 1 | 4.1699 | 21.29 | 4 | 60.0 | 19.4 | 22.2 | 23.3 |
| 2 0 −1 | 4.0159 | 22.12 | 2 | 53.5 | 7.2 | 10.3 | 2.3 |
| 2 0 −2 | 3.7685 | 23.59 | 2 | 54.9 | 6.6 | 1.4 | 0.0 |
| 1 0 −3 | 3.7542 | 23.68 | 2 | 141.0 | 43.0 | 59.5 | 68.2 |
| 2 0 0 | 3.7379 | 23.79 | 2 | 65.1 | 9.1 | 16.4 | 5.1 |
| 0 0 3 | 3.5160 | 25.31 | 2 | 74.3 | 10.4 | 49.7 | 41.9 |
| 2 1 −1 | 3.4636 | 25.70 | 4 | 118.7 | 51.3 | 55.1 | 100.0 |
| 0 2 0 | 3.4216 | 26.02 | 2 | 87.8 | 13.7 | 27.5 | 12.2 |
| 2 1 −2 | 3.3011 | 26.99 | 4 | 29.9 | 2.9 | 50.1 | 75.3 |
| 1 1 −3 | 3.2914 | 27.07 | 4 | 51.8 | 8.8 | 41.5 | 51.4 |
| 2 1 0 | 3.2805 | 27.16 | 4 | 87.1 | 24.6 | 52.7 | 82.1 |
| 1 1 2 | 3.2660 | 27.28 | 4 | 82.7 | 22.0 | 29.5 | 25.6 |
| 0 2 1 | 3.2547 | 27.38 | 4 | 46.7 | 6.9 | 41.4 | 50.1 |
| 0 1 3 | 3.1274 | 28.52 | 4 | 64.1 | 12.0 | 6.2 | 1.0 |
| 1 2 −1 | 3.1156 | 28.63 | 4 | 97.4 | 27.5 | 27.9 | 20.9 |
| 1 2 0 | 3.1113 | 28.67 | 4 | 38.1 | 4.2 | 29.2 | 22.9 |
| 2 1 −3 | 2.9092 | 30.71 | 4 | 83.6 | 17.5 | 28.7 | 19.4 |
| 2 1 1 | 2.8812 | 31.01 | 4 | 50.5 | 6.2 | 23.2 | 12.4 |
| 1 2 −2 | 2.8783 | 31.05 | 4 | 43.8 | 4.7 | 44.9 | 46.4 |
| 0 2 2 | 2.8705 | 31.13 | 4 | 73.2 | 13.0 | 17.2 | 6.8 |
| 1 2 1 | 2.8680 | 31.16 | 4 | 34.3 | 2.8 | 33.1 | 25.0 |
| 1 0 3 | 2.8103 | 31.82 | 2 | 91.7 | 9.7 | 43.1 | 20.4 |
| 3 0 −2 | 2.6601 | 33.67 | 2 | 67.6 | 4.7 | 3.8 | 0.1 |
| 3 0 −1 | 2.6519 | 33.77 | 2 | 2.7 | 0.0 | 19.9 | 3.9 |
| 0 0 4 | 2.6370 | 33.97 | 2 | 37.3 | 1.4 | 28.3 | 7.8 |
| 2 0 2 | 2.6295 | 34.07 | 2 | 67.8 | 4.6 | 27.8 | 7.5 |
| 1 1 −4 | 2.6176 | 34.23 | 4 | 53.0 | 5.6 | 9.4 | 1.7 |
| 2 2 −1 | 2.6045 | 34.41 | 4 | 36.9 | 2.7 | 20.2 | 7.7 |
| 2 2 −2 | 2.5332 | 35.41 | 4 | 72.7 | 9.7 | 22.9 | 9.4 |
| 1 2 −3 | 2.5289 | 35.47 | 4 | 74.8 | 10.2 | 13.2 | 3.1 |
| 2 2 0 | 2.5239 | 35.54 | 4 | 43.0 | 3.4 | 24.5 | 10.8 |
| 1 2 2 | 2.5173 | 35.64 | 4 | 33.7 | 2.1 | 19.5 | 6.8 |
| 3 0 0 | 2.4920 | 36.01 | 2 | 28.8 | 0.7 | 32.9 | 9.5 |
| 2 1 −4 | 2.4806 | 36.18 | 4 | 32.4 | 1.8 | 17.7 | 5.4 |
| 3 1 −2 | 2.4793 | 36.20 | 4 | 33.0 | 1.9 | 17.3 | 5.2 |
| 3 1 −1 | 2.4728 | 36.30 | 4 | 50.9 | 4.5 | 9.4 | 1.5 |
| 0 1 4 | 2.4606 | 36.49 | 4 | 61.8 | 6.5 | 41.6 | 29.5 |
| 2 1 2 | 2.4545 | 36.58 | 4 | 67.3 | 7.7 | 20.9 | 7.4 |
| 0 2 3 | 2.4522 | 36.62 | 4 | 21.8 | 0.8 | 26.2 | 11.6 |
| 3 1 −3 | 2.3584 | 38.13 | 4 | 77.5 | 9.3 | 39.2 | 24.3 |
| 2 2 −3 | 2.3427 | 38.39 | 4 | 44.4 | 3.0 | 20.7 | 6.7 |
| 3 1 0 | 2.3415 | 38.41 | 4 | 68.5 | 7.2 | 62.8 | 61.3 |
| 0 3 1 | 2.2296 | 40.42 | 4 | 101.1 | 14.0 | 41.3 | 24.1 |
| 1 3 −1 | 2.1833 | 41.32 | 4 | 44.4 | 2.6 | 27.5 | 10.3 |
| 1 2 −4 | 2.1822 | 41.34 | 4 | 31.7 | 1.3 | 25.3 | 8.7 |
| 1 3 0 | 2.1818 | 41.35 | 4 | 52.0 | 3.5 | 38.2 | 19.9 |
| 1 2 3 | 2.1717 | 41.55 | 4 | 62.1 | 5.0 | 10.2 | 1.4 |
| 3 1 −4 | 2.1573 | 41.84 | 4 | 83.1 | 8.7 | 41.9 | 23.4 |
| 1 1 −5 | 2.1439 | 42.11 | 4 | 49.8 | 3.1 | 40.1 | 21.2 |
| 3 1 1 | 2.1359 | 42.28 | 4 | 89.1 | 9.8 | 31.8 | 13.2 |
| 1 1 4 | 2.1312 | 42.38 | 4 | 62.8 | 4.9 | 30.7 | 12.3 |
| 0 0 5 | 2.1096 | 42.83 | 2 | 117.1 | 8.2 | 70.2 | 31.6 |
| 2 1 −5 | 2.1089 | 42.85 | 4 | 56.2 | 3.8 | 40.5 | 21.0 |
| 3 2 −2 | 2.1001 | 43.04 | 4 | 102.5 | 12.5 | 45.2 | 25.9 |
| 1 3 −2 | 2.0967 | 43.11 | 4 | 93.9 | 10.4 | 25.0 | 7.9 |
| 3 2 −1 | 2.0961 | 43.12 | 4 | 40.7 | 2.0 | 51.2 | 33.2 |
| 0 3 2 | 2.0937 | 43.17 | 4 | 51.1 | 3.1 | 49.9 | 31.4 |
| 0 2 4 | 2.0887 | 43.28 | 4 | 104.4 | 12.8 | 33.7 | 14.3 |
| 2 1 3 | 2.0875 | 43.31 | 4 | 81.9 | 7.9 | 36.4 | 16.6 |
| 2 2 2 | 2.0849 | 43.36 | 4 | 60.2 | 4.2 | 52.3 | 34.3 |
| 3 2 −3 | 2.0251 | 44.71 | 4 | 71.0 | 5.5 | 33.8 | 13.5 |
| 0 1 5 | 2.0160 | 44.93 | 4 | 64.0 | 4.4 | 20.8 | 5.1 |
| 3 2 0 | 2.0144 | 44.97 | 4 | 80.4 | 7.0 | 23.3 | 6.4 |
| 3 0 −5 | 2.0139 | 44.98 | 2 | 2.7 | 0.0 | 26.9 | 4.2 |
| 3 0 2 | 1.9895 | 45.56 | 2 | 88.9 | 4.1 | 31.4 | 5.7 |
| 2 3 −1 | 1.9835 | 45.71 | 4 | 72.2 | 5.4 | 32.5 | 12.1 |
| 2 3 −2 | 1.9514 | 46.50 | 4 | 63.4 | 4.0 | 24.4 | 6.6 |
| 1 3 −3 | 1.9494 | 46.55 | 4 | 51.7 | 2.7 | 39.3 | 17.1 |
| 2 3 0 | 1.9472 | 46.61 | 4 | 63.4 | 4.0 | 21.7 | 5.2 |
| 1 3 2 | 1.9441 | 46.68 | 4 | 6.0 | 0.0 | 51.3 | 29.0 |
| 3 1 −5 | 1.9319 | 47.00 | 4 | 50.6 | 2.5 | 22.3 | 5.4 |
| 4 1 −2 | 1.9267 | 47.13 | 4 | 74.7 | 5.4 | 32.7 | 11.6 |
| 0 3 3 | 1.9136 | 47.47 | 4 | 18.8 | 0.3 | 20.3 | 4.4 |
| 3 1 2 | 1.9104 | 47.56 | 4 | 50.8 | 2.5 | 37.4 | 14.9 |
| 4 1 −3 | 1.8993 | 47.85 | 4 | 37.3 | 1.3 | 45.5 | 21.8 |
| 3 2 −4 | 1.8934 | 48.01 | 4 | 72.4 | 4.9 | 33.0 | 11.5 |
| 3 2 1 | 1.8789 | 48.41 | 4 | 22.8 | 0.5 | 26.5 | 7.3 |
| 1 0 −6 | 1.8706 | 48.64 | 2 | 44.5 | 0.9 | 38.8 | 7.7 |
| 2 3 1 | 1.8528 | 49.13 | 4 | 57.7 | 2.9 | 22.3 | 5.0 |
| 2 2 3 | 1.8457 | 49.33 | 4 | 78.4 | 5.4 | 36.5 | 13.4 |
| 4 1 −4 | 1.8167 | 50.18 | 4 | 24.1 | 0.5 | 22.4 | 4.9 |
| 2 1 −6 | 1.8102 | 50.37 | 4 | 42.3 | 1.5 | 37.3 | 13.5 |
| 1 1 −6 | 1.8044 | 50.54 | 4 | 79.0 | 5.2 | 32.7 | 10.3 |
| 2 1 4 | 1.7933 | 50.88 | 4 | 99.1 | 8.0 | 41.2 | 16.1 |
| 3 0 −6 | 1.7744 | 51.46 | 2 | 87.0 | 3.0 | 56.1 | 14.7 |
| 1 3 3 | 1.7711 | 51.56 | 4 | 59.7 | 2.8 | 32.0 | 9.6 |
| 0 0 6 | 1.7580 | 51.97 | 2 | 76.5 | 2.3 | 35.0 | 5.6 |
| 3 3 −2 | 1.7316 | 52.83 | 4 | 58.9 | 2.6 | 39.2 | 13.8 |
| 3 2 2 | 1.7199 | 53.22 | 4 | 65.7 | 3.2 | 23.4 | 4.8 |
| 0 4 0 | 1.7108 | 53.52 | 2 | 90.5 | 3.0 | 53.0 | 12.3 |
| 4 2 −1 | 1.7060 | 53.68 | 4 | 78.1 | 4.4 | 32.2 | 9.1 |
| 0 1 6 | 1.7027 | 53.79 | 4 | 31.9 | 0.7 | 27.1 | 6.4 |
| 4 1 −5 | 1.6981 | 53.95 | 4 | 37.6 | 1.0 | 20.4 | 3.6 |
| 3 3 0 | 1.6826 | 54.49 | 4 | 12.7 | 0.1 | 20.7 | 3.6 |
| 4 1 1 | 1.6814 | 54.53 | 4 | 16.7 | 0.2 | 23.8 | 4.8 |
| 1 4 0 | 1.6677 | 55.02 | 4 | 24.7 | 0.4 | 21.0 | 3.7 |
| 4 2 0 | 1.6402 | 56.02 | 4 | 22.7 | 0.3 | 25.7 | 5.4 |
| 2 2 4 | 1.6330 | 56.29 | 4 | 26.0 | 0.4 | 24.7 | 5.0 |
| 1 4 −2 | 1.6288 | 56.45 | 4 | 10.6 | 0.1 | 24.5 | 4.9 |
| 0 4 2 | 1.6273 | 56.50 | 4 | 66.9 | 2.9 | 24.2 | 4.7 |
| 3 3 −4 | 1.6102 | 57.16 | 4 | 56.8 | 2.0 | 33.6 | 8.9 |
| 1 3 −5 | 1.6046 | 57.38 | 4 | 26.2 | 0.4 | 24.5 | 4.7 |
| 3 3 1 | 1.6012 | 57.51 | 4 | 59.6 | 2.2 | 21.5 | 3.6 |
| 2 3 −5 | 1.5898 | 57.96 | 4 | 75.8 | 3.5 | 31.3 | 7.6 |
| 2 1 −7 | 1.5744 | 58.59 | 4 | 66.4 | 2.6 | 31.9 | 7.8 |
| 2 4 −1 | 1.5740 | 58.60 | 4 | 49.7 | 1.5 | 26.6 | 5.4 |
| 5 0 −4 | 1.5702 | 58.76 | 2 | 78.5 | 1.8 | 35.0 | 4.6 |
| 5 1 −2 | 1.5582 | 59.25 | 4 | 41.3 | 1.0 | 35.9 | 9.7 |
| 2 4 −2 | 1.5578 | 59.27 | 4 | 55.8 | 1.8 | 25.0 | 4.7 |
| 1 4 −3 | 1.5568 | 59.31 | 4 | 55.8 | 1.8 | 42.1 | 13.2 |
| 1 1 −7 | 1.5528 | 59.48 | 4 | 28.5 | 0.5 | 31.0 | 7.2 |
| 5 1 −5 | 1.4721 | 63.10 | 4 | 61.0 | 1.9 | 30.3 | 6.3 |
| 0 1 7 | 1.4716 | 63.13 | 4 | 26.6 | 0.4 | 25.0 | 4.2 |
| 4 0 −7 | 1.4634 | 63.52 | 2 | 60.0 | 0.9 | 33.3 | 3.7 |
| 2 2 −7 | 1.4625 | 63.56 | 4 | 21.0 | 0.2 | 25.8 | 4.5 |
| 4 3 −4 | 1.4527 | 64.04 | 4 | 46.6 | 1.1 | 29.5 | 5.8 |
| 5 2 −2 | 1.4496 | 64.20 | 4 | 64.9 | 2.0 | 35.3 | 8.3 |
| 1 3 −6 | 1.4464 | 64.36 | 4 | 62.8 | 1.9 | 24.3 | 3.9 |
| 4 3 0 | 1.4457 | 64.39 | 4 | 44.6 | 1.0 | 24.2 | 3.9 |
| 1 2 −7 | 1.4452 | 64.42 | 4 | 71.1 | 2.4 | 35.8 | 8.5 |
| 1 3 5 | 1.4416 | 64.60 | 4 | 31.6 | 0.5 | 24.6 | 4.0 |
| 4 2 2 | 1.4406 | 64.65 | 4 | 23.7 | 0.3 | 26.4 | 4.6 |
| 3 4 −2 | 1.4389 | 64.73 | 4 | 20.4 | 0.2 | 36.5 | 8.8 |
| 2 4 2 | 1.4340 | 64.98 | 4 | 41.2 | 0.8 | 29.1 | 5.5 |
| 4 1 −7 | 1.4311 | 65.13 | 4 | 29.6 | 0.4 | 28.2 | 5.2 |
| 3 2 −7 | 1.4256 | 65.41 | 4 | 55.3 | 1.4 | 31.5 | 6.4 |
| 5 2 −1 | 1.4209 | 65.66 | 4 | 21.5 | 0.2 | 26.0 | 4.4 |
| 4 1 3 | 1.4144 | 66.00 | 4 | 34.0 | 0.5 | 26.3 | 4.4 |
| 3 4 −3 | 1.4141 | 66.01 | 4 | 45.1 | 0.9 | 28.4 | 5.2 |
| 3 2 4 | 1.4120 | 66.12 | 4 | 21.5 | 0.2 | 40.2 | 10.3 |
| 3 4 0 | 1.4104 | 66.21 | 4 | 67.1 | 2.0 | 39.4 | 9.8 |
| 0 3 6 | 1.3925 | 67.17 | 4 | 44.6 | 0.9 | 46.5 | 13.5 |
| 5 1 1 | 1.3814 | 67.78 | 4 | 59.6 | 1.5 | 30.6 | 5.8 |
| 4 3 1 | 1.3807 | 67.82 | 4 | 6.7 | 0.0 | 27.1 | 4.5 |
| 5 2 −5 | 1.3795 | 67.89 | 4 | 26.5 | 0.3 | 35.5 | 7.7 |
| 3 1 −8 | 1.3672 | 68.58 | 4 | 50.5 | 1.1 | 27.5 | 4.6 |
| 1 4 −5 | 1.3635 | 68.79 | 4 | 65.5 | 1.8 | 35.7 | 7.7 |
| 3 4 1 | 1.3614 | 68.92 | 4 | 33.2 | 0.5 | 39.6 | 9.5 |
| 1 1 7 | 1.3551 | 69.28 | 4 | 57.7 | 1.4 | 32.6 | 6.4 |
| 2 4 3 | 1.3487 | 69.66 | 4 | 53.1 | 1.1 | 33.5 | 6.7 |
| 1 5 0 | 1.3463 | 69.80 | 4 | 47.9 | 0.9 | 30.0 | 5.3 |
| 4 2 −7 | 1.3455 | 69.85 | 4 | 66.4 | 1.8 | 42.3 | 10.6 |

### Limits

As a test, six supercells were drawn from the harmonic phonons' own distribution of displacements, with zero-point motion. This is the rms force that the harmonic constants miss in them, as a share of the whole, at the first of 100, 300 and 600 K where it passes 40%. The test's supercell is smaller than the phonons', and has harmonic constants of its own. A large share need not shift an element's mean frequency much.

| T (K) | All atoms of S173 | B | F | Na | Sb |
| --- | --- | --- | --- | --- | --- |
| 100 | 29% | 24% | 35% | 41% | 19% |
| 300 | 55% | 37% | 64% | 72% | 36% |

Texture, absorption, anomalous scattering and diffuse scattering are left out. Neutrons are strongly absorbed by natural B, and that absorption is left out. With the force constants interpolated between the supercell's own wave vectors, S173 has imaginary modes down to 0.18i THz, which are left out of any sum that meets them. At q = (−1/8, 0, 0) in the conventional cell's reciprocal axes, interpolation gives 0.18i THz, and a supercell that holds that wave vector gives 0.26 THz. So that mode is an artefact of the interpolation. In S173 55% of the rms force at 300 K isn't harmonic, so its values at that temperature and above are rough. For Na in S173 41% of the rms force isn't harmonic at 100 K, so that element's motion is rough from there. No separate long-range electric term is added to the phonons, so the splitting of longitudinal from transverse optical modes is missing at Γ and rough near it.

## Local structure and the atoms' vibrations of polymorph S173

The phonons here are calculated in the learned interatomic potential that was used for the structure search.

Total scattering and X-ray absorption fine structure see distances between atoms, blurred by vibration. Neighbours tend to move together, so the blur is less than their separate motions would give. For two atoms joined by the unit vector d, the mean square relative displacement is σ² = d·U₁·d + d·U₂·d − 2⟨(d·u₁)(d·u₂)⟩, where U is an atom's own mean square displacement and the last term is summed over all the phonons with their phases.

### Polymorph S173

The phonons are the learned potential's, from a supercell of 3432 atoms and a mesh of 8×8×6 wave vectors. Distances are those of its static structure, with no thermal expansion.

#### Near contacts

Each row is a set of contacts that symmetry makes equal, in the first shell of its two elements. Two elements are listed if their shortest distance is within 1.25 times the larger of their nearest-neighbour distances. A shell ends at the widest gap in their distances that begins within 1.35 times the shortest. σ² is in Å². The last column is the share of the two atoms' separate motion at 300 K that their moving together removes.

| Pair | Length (Å) | In the primitive cell | σ² at 20 K | σ² at 100 K | σ² at 200 K | σ² at 300 K | σ² at 450 K | σ² at 600 K | Correlation |
| --- | --- | --- | --- | --- | --- | --- | --- | --- | --- |
| B–F | 1.309 | 2 | 0.0018 | 0.0018 | 0.0018 | 0.0018 | 0.0019 | 0.0020 | 98% |
| B–F | 1.309 | 2 | 0.0018 | 0.0018 | 0.0018 | 0.0019 | 0.0019 | 0.0021 | 98% |
| B–F | 1.313 | 2 | 0.0018 | 0.0018 | 0.0018 | 0.0019 | 0.0019 | 0.0021 | 97% |
| B–F | 1.337 | 2 | 0.0020 | 0.0020 | 0.0021 | 0.0021 | 0.0022 | 0.0024 | 97% |
| B–F | 1.348 | 2 | 0.0021 | 0.0021 | 0.0021 | 0.0021 | 0.0022 | 0.0024 | 97% |
| B–F | 1.352 | 2 | 0.0021 | 0.0021 | 0.0022 | 0.0022 | 0.0024 | 0.0026 | 97% |
| B–F | 1.354 | 2 | 0.0022 | 0.0022 | 0.0022 | 0.0023 | 0.0024 | 0.0027 | 96% |
| B–F | 1.355 | 2 | 0.0021 | 0.0021 | 0.0021 | 0.0022 | 0.0023 | 0.0025 | 95% |
| B–F | 1.370 | 2 | 0.0022 | 0.0022 | 0.0023 | 0.0023 | 0.0025 | 0.0027 | 94% |
| B–F | 1.376 | 2 | 0.0023 | 0.0023 | 0.0023 | 0.0024 | 0.0026 | 0.0029 | 96% |
| B–F | 1.384 | 2 | 0.0024 | 0.0024 | 0.0024 | 0.0025 | 0.0027 | 0.0031 | 96% |
| B–F | 1.407 | 2 | 0.0026 | 0.0027 | 0.0028 | 0.0030 | 0.0034 | 0.0039 | 94% |
| B–F | 1.461 | 2 | 0.0032 | 0.0033 | 0.0036 | 0.0039 | 0.0047 | 0.0056 | 94% |
| B–F | 1.511 | 2 | 0.0038 | 0.0039 | 0.0041 | 0.0046 | 0.0056 | 0.0068 | 93% |
| B–F | 1.641 | 2 | 0.0063 | 0.0071 | 0.0091 | 0.0117 | 0.0161 | 0.0208 | 79% |
| Na–F | 2.290 | 2 | 0.0063 | 0.0077 | 0.0115 | 0.0159 | 0.0228 | 0.0299 | 72% |
| Na–F | 2.328 | 2 | 0.0074 | 0.0106 | 0.0172 | 0.0245 | 0.0357 | 0.0471 | 68% |
| Na–F | 2.328 | 2 | 0.0072 | 0.0097 | 0.0152 | 0.0215 | 0.0313 | 0.0412 | 59% |
| Na–F | 2.370 | 2 | 0.0080 | 0.0110 | 0.0173 | 0.0245 | 0.0358 | 0.0472 | 58% |
| Na–F | 2.416 | 2 | 0.0084 | 0.0131 | 0.0222 | 0.0320 | 0.0470 | 0.0622 | 52% |
| Na–F | 2.453 | 2 | 0.0102 | 0.0162 | 0.0278 | 0.0403 | 0.0595 | 0.0788 | 49% |
| Na–F | 2.601 | 2 | 0.0127 | 0.0289 | 0.0536 | 0.0791 | 0.1177 | 0.1564 | 18% |
| Na–F | 2.786 | 2 | 0.0213 | 0.0613 | 0.1180 | 0.1755 | 0.2622 | 0.3492 | −21% |
| Sb–F | 1.895 | 2 | 0.0017 | 0.0017 | 0.0017 | 0.0019 | 0.0022 | 0.0027 | 96% |
| Sb–F | 1.900 | 2 | 0.0017 | 0.0017 | 0.0018 | 0.0019 | 0.0023 | 0.0028 | 96% |
| Sb–F | 2.126 | 2 | 0.0031 | 0.0035 | 0.0046 | 0.0061 | 0.0085 | 0.0111 | 86% |
| Sb–F | 2.355 | 2 | 0.0044 | 0.0064 | 0.0104 | 0.0148 | 0.0216 | 0.0285 | 64% |

Where a shell is narrow, a measurement sees its thermal σ² and the static variance of its lengths added together. By kind, and split at any gap of over 0.2 Å, these are:

| Pair | Contacts in the primitive cell | Mean length (Å) | Static variance (Å²) | Thermal σ² at 20 K (Å²) | At 300 K | Range of lengths (Å) | Range of σ² at 300 K |
| --- | --- | --- | --- | --- | --- | --- | --- |
| B–F | 30 | 1.388 | 0.0074 | 0.0026 | 0.0031 | 1.309 to 1.641 | 0.0018 to 0.0117 |
| Na–F | 16 | 2.446 | 0.0248 | 0.0102 | 0.0517 | 2.290 to 2.786 | 0.0159 to 0.1755 |
| Sb–F from 1.90 Å | 4 | 1.897 | 0.0000 | 0.0017 | 0.0019 | 1.895 to 1.900 | 0.0019 to 0.0019 |
| Sb–F from 2.13 Å | 2 | 2.126 | 0.0000 | 0.0031 | 0.0061 | 2.126 to 2.126 | 0.0061 to 0.0061 |
| Sb–F from 2.35 Å | 2 | 2.355 | 0.0000 | 0.0044 | 0.0148 | 2.355 to 2.355 | 0.0148 to 0.0148 |

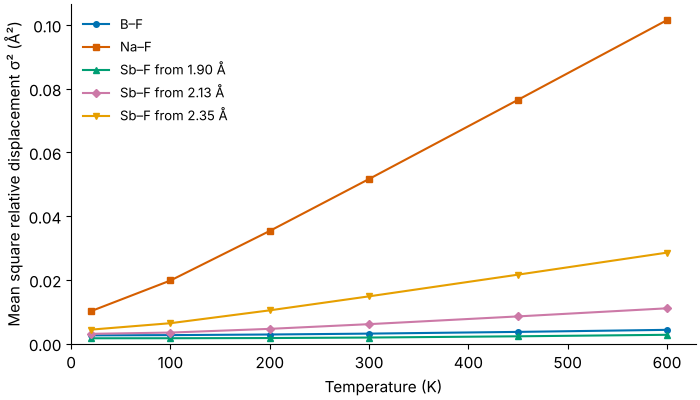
The mean σ² of each kind of near contact in S173. A stiff bond has a small value that rises slowly.

#### Pair distribution

Every pair within 13.5 Å adds a Gaussian of variance σ² at its distance. With ρᵢⱼ(r) the pairs of two elements per Å and per atom, each counted from both of its atoms, ρ the atoms per Å³ and w an element's weight, G(r) = Σ wᵢ·wⱼ·ρᵢⱼ(r)/(⟨w⟩²·r) − 4πr·ρ. Here ρ = 1/12.870. For X-rays w is taken as the atomic number, and for neutrons it is the natural element's scattering length in pymatgen's table. At 300 K, in 1/Å²:

| r (Å) | X-rays | neutrons |
| --- | --- | --- |
| 1.20 | −1.13 | −1.07 |
| 1.30 | 0.53 | 2.91 |
| 1.40 | 0.34 | 2.60 |
| 1.50 | −1.06 | −0.52 |
| 1.60 | −1.40 | −1.20 |
| 1.70 | −1.58 | −1.48 |
| 1.80 | −1.39 | −1.61 |
| 1.90 | 1.98 | −0.91 |
| 2.00 | −1.37 | −1.76 |
| 2.10 | −0.79 | −1.53 |
| 2.20 | 0.86 | 0.79 |
| 2.30 | 2.69 | 3.56 |
| 2.40 | −0.06 | −0.14 |
| 2.50 | −0.92 | −1.01 |
| 2.60 | −0.63 | −0.51 |
| 2.70 | −0.07 | 0.07 |
| 2.80 | 0.24 | 0.23 |
| 2.90 | 0.20 | 0.07 |
| 3.00 | −0.08 | −0.16 |
| 3.10 | −0.44 | −0.31 |
| 3.20 | −0.72 | −0.35 |
| 3.30 | −0.77 | −0.30 |
| 3.40 | −0.71 | −0.25 |
| 3.50 | −0.73 | −0.30 |
| 3.60 | −0.68 | −0.34 |
| 3.70 | −0.52 | −0.31 |
| 3.80 | −0.27 | −0.22 |
| 3.90 | 0.12 | −0.05 |
| 4.00 | 0.56 | 0.20 |
| 4.10 | 0.84 | 0.43 |
| 4.20 | 0.96 | 0.67 |
| 4.30 | 1.09 | 0.96 |
| 4.40 | 1.13 | 1.18 |
| 4.50 | 1.09 | 1.19 |
| 4.60 | 0.88 | 0.93 |
| 4.70 | 0.52 | 0.55 |
| 4.80 | 0.23 | 0.21 |
| 4.90 | 0.09 | −0.03 |
| 5.00 | −0.03 | −0.20 |
| 5.10 | −0.22 | −0.36 |
| 5.20 | −0.47 | −0.46 |
| 5.30 | −0.69 | −0.49 |
| 5.40 | −0.87 | −0.47 |
| 5.50 | −1.03 | −0.47 |
| 5.60 | −1.17 | −0.51 |
| 5.70 | −1.21 | −0.55 |
| 5.80 | −1.06 | −0.56 |
| 5.90 | −0.75 | −0.53 |
| 6.00 | −0.45 | −0.50 |
| 6.10 | −0.34 | −0.45 |
| 6.20 | −0.44 | −0.39 |
| 6.30 | −0.58 | −0.28 |
| 6.40 | −0.52 | −0.11 |
| 6.50 | −0.19 | 0.13 |
| 6.60 | 0.28 | 0.37 |
| 6.70 | 0.72 | 0.55 |
| 6.80 | 1.00 | 0.66 |
| 6.90 | 1.15 | 0.69 |
| 7.00 | 1.20 | 0.65 |
| 7.10 | 1.08 | 0.55 |
| 7.20 | 0.76 | 0.42 |
| 7.30 | 0.31 | 0.29 |
| 7.40 | −0.10 | 0.19 |
| 7.50 | −0.35 | 0.16 |
| 7.60 | −0.40 | 0.17 |
| 7.70 | −0.25 | 0.21 |
| 7.80 | 0.02 | 0.23 |
| 7.90 | 0.29 | 0.21 |
| 8.00 | 0.43 | 0.14 |

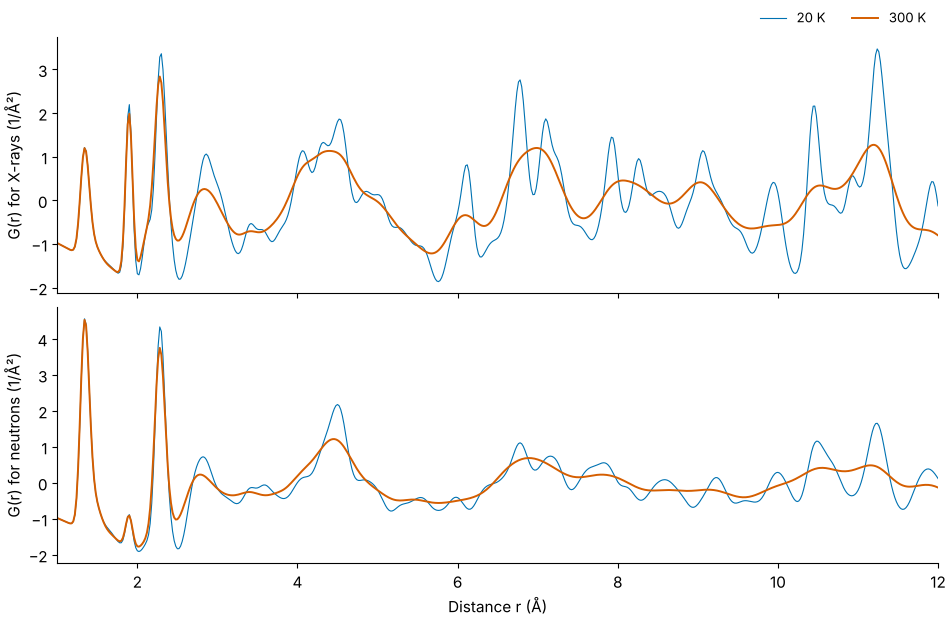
The reduced pair distribution function of S173 at 20 and 300 K, weighted for X-rays and for neutrons. The peaks' widths come from harmonic vibration alone, with no instrument's blur.

#### Kinetic energies and isotopes

An atom's kinetic energy K is half of its share of every mode's energy, and its mean force constant is its mass times its mean square angular frequency. K exceeds the classical 3kT/2 by an amount that, when hot, goes as the force constant over the mass, so among one element's sites the stiffest draws the heavy isotopes most. Modes too soft to count elsewhere are given their classical energy here. For a nominal isotope one unit heavier than the element's mean mass m, whether or not it has one, ln β = (K/kT − 3/2)/(m + 1), to first order in the mass. For the first site below at 300 K that is (89.404/25.852 − 1.5)/(10.81 + 1) = 165.82×10⁻³. Between two phases at equilibrium the difference of their 1000 ln β is the vibrational part of the fractionation, per thousand. In the heaviest elements the nucleus's size matters more.

| Element | Atoms | Nearest neighbour (Å) | K at 20 K (meV) | K at 300 K | K at 600 K | Force constant (N/m) | 1000 ln β at 300 K | At 600 K |
| --- | --- | --- | --- | --- | --- | --- | --- | --- |
| B | 2 | 1.337 | 82.129 | 89.404 | 110.122 | 634 | 165.82 | 53.33 |
| B | 2 | 1.309 | 88.050 | 95.754 | 115.554 | 763 | 186.62 | 62.23 |
| B | 2 | 1.355 | 85.579 | 90.790 | 110.135 | 622 | 170.36 | 53.35 |
| B | 2 | 1.348 | 84.286 | 89.929 | 109.673 | 614 | 167.54 | 52.60 |
| F | 2 | 1.895 | 29.067 | 48.232 | 82.683 | 159 | 18.29 | 4.96 |
| F | 2 | 1.900 | 29.177 | 48.149 | 82.619 | 157 | 18.13 | 4.90 |
| F | 2 | 1.384 | 33.411 | 51.814 | 84.967 | 236 | 25.22 | 7.17 |
| F | 2 | 1.461 | 35.928 | 52.283 | 84.987 | 233 | 26.12 | 7.19 |
| F | 2 | 1.376 | 32.770 | 51.738 | 84.976 | 238 | 25.07 | 7.18 |
| F | 2 | 1.352 | 32.821 | 52.538 | 85.597 | 261 | 26.62 | 7.78 |
| F | 2 | 1.355 | 34.831 | 53.029 | 85.856 | 269 | 27.56 | 8.03 |
| F | 2 | 1.309 | 32.155 | 53.389 | 86.443 | 297 | 28.26 | 8.60 |
| F | 2 | 1.337 | 33.479 | 52.945 | 85.922 | 274 | 27.40 | 8.09 |
| F | 2 | 1.309 | 32.506 | 53.485 | 86.495 | 298 | 28.45 | 8.65 |
| F | 2 | 1.348 | 32.930 | 52.708 | 85.730 | 266 | 26.94 | 7.91 |
| F | 2 | 1.407 | 33.326 | 51.215 | 84.496 | 219 | 24.06 | 6.71 |
| F | 2 | 1.511 | 31.388 | 49.027 | 83.053 | 170 | 19.82 | 5.32 |
| F | 2 | 1.370 | 33.859 | 52.192 | 85.271 | 248 | 25.95 | 7.46 |
| F | 2 | 1.313 | 31.921 | 53.245 | 86.330 | 292 | 27.98 | 8.49 |
| F | 2 | 1.354 | 32.220 | 52.171 | 85.354 | 252 | 25.91 | 7.54 |
| Na | 2 | 2.290 | 14.108 | 40.709 | 78.539 | 36 | 3.11 | 0.79 |
| Sb | 2 | 1.895 | 14.006 | 42.147 | 79.376 | 362 | 1.06 | 0.29 |

### Limits

As a test, six supercells were drawn from the harmonic phonons' own distribution of displacements, with zero-point motion. This is the rms force that the harmonic constants miss in them, as a share of the whole, at the first of 100, 300 and 600 K where it passes 40%. The test's supercell is smaller than the phonons', and has harmonic constants of its own. A large share need not shift an element's mean frequency much.

| T (K) | All atoms of S173 | B | F | Na | Sb |
| --- | --- | --- | --- | --- | --- |
| 100 | 29% | 24% | 35% | 41% | 19% |
| 300 | 55% | 37% | 64% | 72% | 36% |

The motion is harmonic, so the peaks are symmetric. These values have no error bar of their own. With the force constants interpolated between the supercell's own wave vectors, S173 has imaginary modes down to 0.18i THz, which are left out of any sum that meets them. At q = (−1/8, 0, 0) in the conventional cell's reciprocal axes, interpolation gives 0.18i THz, and a supercell that holds that wave vector gives 0.26 THz. So that mode is an artefact of the interpolation. In S173 55% of the rms force at 300 K isn't harmonic, so its values at that temperature and above are rough. For Na in S173 41% of the rms force isn't harmonic at 100 K, so that element's motion is rough from there. No separate long-range electric term is added to the phonons, so the splitting of longitudinal from transverse optical modes is missing at Γ and rough near it. Neutrons are strongly absorbed by natural B, and that absorption is left out.
